# Simulated properties of NaB4SbF16, polymorph S182

The nominal charges in NaB4SbF16 are Na +1, B +3, Sb +3 and F -1. A structure search gave the polymorphs and their orderings their names. “The learned potential” is the interatomic potential of that search. These logs supplement a report on the compound, whose other calculations supply the inputs that aren't derived here.

S182, an ordered state, as relaxed in r²SCAN+rVV10 with no U, in fractional coordinates:
P1; a 7.051, b 7.563, c 10.625, α 91.6, β 91.1, γ 90.5
Na 0.420 0.731 0.243
Na 0.922 0.215 0.733
B 0.383 0.364 0.075
B 0.631 0.905 0.572
B 0.163 0.034 0.421
B 0.885 0.572 0.938
B 0.191 0.934 0.937
B 0.470 0.385 0.444
B 0.968 0.590 0.577
B 0.711 0.036 0.070
Sb 0.933 0.487 0.258
Sb 0.408 0.451 0.764
F 0.219 0.960 0.058
F 0.239 0.266 0.705
F 0.727 0.650 0.243
F 0.613 0.286 0.750
F 0.833 0.695 0.635
F 0.540 0.285 0.130
F 0.351 0.482 0.368
F 0.998 0.478 0.854
F 0.102 0.674 0.215
F 0.218 0.319 0.134
F 0.860 0.094 0.135
F 0.264 0.968 0.327
F 0.766 0.028 0.584
F 0.300 0.827 0.872
F 0.701 0.589 0.892
F 0.921 0.413 0.579
F 0.407 0.546 0.070
F 0.032 0.151 0.396
F 0.648 0.367 0.394
F 0.591 0.837 0.459
F 0.069 0.035 0.876
F 0.147 0.623 0.627
F 0.522 0.872 0.667
F 0.876 0.465 0.050
F 0.970 0.639 0.443
F 0.589 0.929 0.123
F 0.693 0.065 0.949
F 0.492 0.486 0.564
F 0.394 0.221 0.471
F 0.367 0.297 0.944
F 0.960 0.735 0.972
F 0.173 0.962 0.532
Na has 6 or 7 F at 2.24–2.67 Å; B has 3 or 4 F at 1.31–1.48 Å; Sb has 4 F at 1.92–2.28 Å.
By those neighbours, no two Na share an anion; no two B share an anion; no two Sb share an anion. All the bonds between cations and anions together form a three-dimensional network.

A calculation below may use another cell or other axes, or relax the structure again.

## Thermal expansion and heat capacity of polymorph S182

The phonons here are calculated in the learned interatomic potential that was used for the structure search.

A harmonic crystal doesn't expand. A real one does because its frequencies change with strain, so that straining it can lower the phonons' free energy at the cost of some elastic energy. Two routes are taken. The first expands to first order about the static structure, which gives every direction. The second finds the least of the free energy over several volumes, which also gives the bulk modulus against temperature, but it keeps the static shape of the cell at each volume. Neither includes the change of frequency that the phonons' own amplitudes bring.

### Polymorph S182

The structure (P1, 44 atoms) was taken from DFT and relaxed again in the learned potential, since phonons need a structure at rest in the forces that are used. Its volume went from 12.869 to 13.331 Å³ per atom, a change of 3.6%, and the furthest that an atom moved within the cell was 0.836 Å. The conventional cell is then a = 7.114, b = 7.731 and c = 10.665 Å, with α = 90.0°, β = 90.0° and γ = 90.5°.

The force constants come from moving each of the 44 atoms of the primitive cell by ±0.02 Å along three axes, in a supercell of 3080 atoms whose shortest repeat is 36.3 Å. On a mesh of 8×8×6 wave vectors, which avoids Γ, the frequencies reach 45.14 THz and average 12.95 THz. As interpolated, the lowest is imaginary, at 0.32i THz, and the 0.02% of the modes that are imaginary or under 0.1 THz are left out of every sum.



The mesh's modes are spread as follows, per atom of the crystal. Each mode is divided among the elements by their shares of its kinetic energy.

| Frequency (THz) | All | B | F | Na | Sb |
| --- | --- | --- | --- | --- | --- |
| 0.00 to 1.50 | 0.2634 | 0.0214 | 0.2024 | 0.0077 | 0.0319 |
| 1.50 to 3.01 | 0.4876 | 0.0325 | 0.4090 | 0.0115 | 0.0347 |
| 3.01 to 4.51 | 0.3361 | 0.0152 | 0.2550 | 0.0325 | 0.0334 |
| 4.51 to 6.02 | 0.2822 | 0.0081 | 0.2224 | 0.0398 | 0.0119 |
| 6.02 to 7.52 | 0.1304 | 0.0019 | 0.0807 | 0.0407 | 0.0071 |
| 7.52 to 9.03 | 0.0455 | 0.0002 | 0.0371 | 0.0034 | 0.0047 |
| 9.03 to 10.53 | 0.0478 | 0.0001 | 0.0476 | 0.0000 | 0.0000 |
| 10.53 to 12.04 | 0.1340 | 0.0004 | 0.1332 | 0.0002 | 0.0002 |
| 13.54 to 15.05 | 0.1818 | 0.0162 | 0.1655 | 0.0002 | 0.0000 |
| 15.05 to 16.55 | 0.2727 | 0.0208 | 0.2515 | 0.0002 | 0.0002 |
| 16.55 to 18.06 | 0.0647 | 0.0192 | 0.0408 | 0.0000 | 0.0047 |
| 18.06 to 19.56 | 0.1171 | 0.0499 | 0.0602 | 0.0001 | 0.0069 |
| 21.07 to 22.57 | 0.0342 | 0.0075 | 0.0266 | 0.0000 | 0.0001 |
| 22.57 to 24.08 | 0.0567 | 0.0066 | 0.0500 | 0.0000 | 0.0001 |
| 25.58 to 27.09 | 0.0909 | 0.0015 | 0.0894 | 0.0000 | 0.0000 |
| 27.09 to 28.59 | 0.0632 | 0.0421 | 0.0209 | 0.0000 | 0.0002 |
| 28.59 to 30.10 | 0.0277 | 0.0205 | 0.0071 | 0.0000 | 0.0000 |
| 33.11 to 34.61 | 0.0455 | 0.0358 | 0.0097 | 0.0000 | 0.0000 |
| 34.61 to 36.12 | 0.1296 | 0.1021 | 0.0275 | 0.0000 | 0.0000 |
| 36.12 to 37.62 | 0.0067 | 0.0053 | 0.0015 | 0.0000 | 0.0000 |
| 42.14 to 43.64 | 0.0896 | 0.0680 | 0.0216 | 0.0000 | 0.0000 |
| 43.64 to 45.15 | 0.0922 | 0.0701 | 0.0221 | 0.0000 | 0.0000 |

#### Heat capacity and entropy

With x = hν/kT, a mode adds k·x²eˣ/(eˣ − 1)² to the heat capacity, k[x/(eˣ − 1) − ln(1 − e⁻ˣ)] to the entropy, and hν/2 + kT ln(1 − e⁻ˣ) to the free energy. These are averaged over the mesh, and given per atom. The mean square frequency is 321.42 THz², which corresponds to a Debye temperature of (h/k)·√(5⟨ν²⟩/3) = 1111 K.

| T (K) | Free energy (meV) | Energy (meV) | Entropy (k) | Cv (k) | Cv (J/(g K)) |
| --- | --- | --- | --- | --- | --- |
| 0 | 80.30 | 80.30 | 0.0000 | 0.0000 | 0.0000 |
| 30 | 80.08 | 80.76 | 0.2628 | 0.4488 | 0.1669 |
| 40 | 79.78 | 81.22 | 0.4166 | 0.6242 | 0.2321 |
| 50 | 79.36 | 81.82 | 0.5725 | 0.7750 | 0.2881 |
| 75 | 77.72 | 83.82 | 0.9441 | 1.0578 | 0.3933 |
| 100 | 75.32 | 86.32 | 1.2769 | 1.2559 | 0.4670 |
| 125 | 72.24 | 89.20 | 1.5747 | 1.4145 | 0.5259 |
| 150 | 68.55 | 92.40 | 1.8450 | 1.5520 | 0.5770 |
| 200 | 59.55 | 99.61 | 2.3245 | 1.7840 | 0.6633 |
| 250 | 48.61 | 107.71 | 2.7434 | 1.9710 | 0.7328 |
| 300 | 35.97 | 116.54 | 3.1167 | 2.1231 | 0.7894 |
| 350 | 21.80 | 125.97 | 3.4536 | 2.2482 | 0.8359 |
| 400 | 6.25 | 135.88 | 3.7608 | 2.3518 | 0.8744 |
| 450 | −10.57 | 146.21 | 4.0429 | 2.4380 | 0.9065 |
| 500 | −28.56 | 156.87 | 4.3037 | 2.5100 | 0.9333 |
| 600 | −67.71 | 179.01 | 4.7717 | 2.6214 | 0.9747 |
| 700 | −110.63 | 201.96 | 5.1821 | 2.7011 | 1.0043 |
| 800 | −156.89 | 225.50 | 5.5468 | 2.7594 | 1.0260 |
| 900 | −206.12 | 249.48 | 5.8744 | 2.8029 | 1.0421 |
| 1000 | −258.04 | 273.78 | 6.1715 | 2.8359 | 1.0544 |

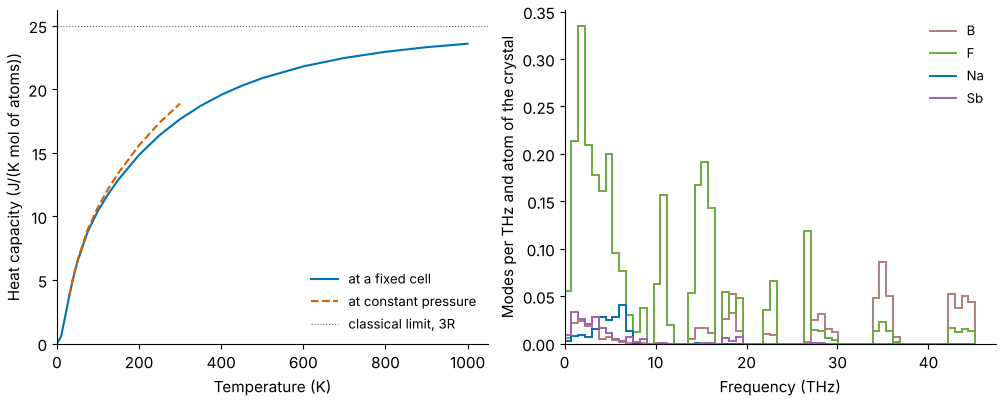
The lattice's heat capacity in S182 (left), and the density of the phonons from which it comes, divided among the elements by their shares of each mode's kinetic energy (right). The curve at constant pressure ends before the strain from warming passes 1.7% in the mean or 3% in one direction.

#### Stiffness

The cell was strained by ±0.6% in each of the six Voigt directions, with shears as engineering strains, and its atoms were relaxed each time. x, y and z are the Cartesian axes in which the conventional cell's unit vectors are a = (1.000, −0.001, 0.008), b = (−0.008, 1.000, 0.011), c = (−0.008, −0.011, 1.000). Stresses are in GPa, and positive in tension.

| Strain | xx | yy | zz | yz | xz | xy | Energy (meV/atom) | Largest shift (Å) |
| --- | --- | --- | --- | --- | --- | --- | --- | --- |
| +xx | 0.150 | 0.045 | 0.058 | 0.000 | 0.000 | 0.001 | 0.042 | 0.026 |
| −xx | −0.161 | −0.047 | −0.065 | 0.000 | 0.000 | −0.001 | 0.040 | 0.027 |
| +yy | 0.044 | 0.127 | 0.048 | 0.000 | 0.000 | −0.007 | 0.032 | 0.017 |
| −yy | −0.048 | −0.135 | −0.053 | 0.000 | 0.000 | 0.007 | 0.037 | 0.017 |
| +zz | 0.059 | 0.049 | 0.156 | −0.001 | 0.000 | 0.017 | 0.039 | 0.035 |
| −zz | −0.065 | −0.052 | −0.161 | 0.001 | 0.000 | −0.018 | 0.044 | 0.035 |
| +yz | 0.000 | 0.000 | −0.001 | 0.027 | −0.014 | 0.000 | 0.011 | 0.021 |
| −yz | 0.000 | −0.001 | 0.000 | −0.027 | 0.014 | 0.000 | 0.011 | 0.021 |
| +xz | −0.001 | 0.000 | −0.001 | −0.014 | 0.045 | 0.000 | 0.015 | 0.016 |
| −xz | −0.001 | −0.001 | −0.001 | 0.014 | −0.045 | 0.000 | 0.015 | 0.016 |
| +xy | 0.001 | −0.008 | 0.017 | 0.000 | 0.000 | 0.037 | 0.013 | 0.021 |
| −xy | −0.002 | 0.005 | −0.017 | 0.000 | 0.000 | −0.038 | 0.013 | 0.020 |

Each column of the stiffness is the difference between two such stresses over 0.012. So C₁₁ = (0.150 − (−0.161))/0.012 = 25.9 GPa. Making the matrix symmetric and giving it the relaxed structure's symmetry changes no entry by more than 0.1 GPa.

| C (GPa) | xx | yy | zz | yz | xz | xy |
| --- | --- | --- | --- | --- | --- | --- |
| xx | 25.9 | 7.7 | 10.3 | 0.0 | 0.0 | 0.3 |
| yy | 7.7 | 21.9 | 8.4 | 0.0 | 0.0 | −1.1 |
| zz | 10.3 | 8.4 | 26.4 | −0.1 | 0.0 | 2.9 |
| yz | 0.0 | 0.0 | −0.1 | 4.5 | −2.4 | 0.0 |
| xz | 0.0 | 0.0 | 0.0 | −2.4 | 7.5 | 0.0 |
| xy | 0.3 | −1.1 | 2.9 | 0.0 | 0.0 | 6.3 |

Its least eigenvalue is 3.2 GPa, so it resists every strain. Its inverse is the compliance S, and one over the sum of S's upper left nine entries is the static bulk modulus under even pressure, 13.9 GPa.

#### Grüneisen parameters

The force constants were calculated again in each of the twelve strained cells. A mode with eigenvector e and angular frequency ω then has γᵢ = −⟨e|∂D/∂εᵢ|e⟩/(2ω²) = −∂ln ω/∂εᵢ, where D is the dynamical matrix, and its volume parameter is the mean of γ along x, y and z. The optical modes at Γ are these. Each tensor is given the relaxed structure's symmetry, since a supercell can have less. Modes within 0.005 THz share their mean. No separate long-range electric term is added to the phonons, so the splitting of longitudinal from transverse optical modes is missing at Γ and rough near it.

| Mode | THz | Mostly | γ xx | γ yy | γ zz | γ volume |
| --- | --- | --- | --- | --- | --- | --- |
| 4 | 0.81 | F 83% | 2.40 | −3.96 | 6.81 | 1.75 |
| 5 | 0.85 | F 83% | 0.31 | 0.77 | 7.12 | 2.73 |
| 6 | 1.01 | F 94% | 0.75 | 3.17 | −1.55 | 0.79 |
| 7 | 1.02 | F 88% | 5.55 | 4.68 | −0.09 | 3.38 |
| 8 | 1.05 | F 87% | 1.07 | 1.00 | 1.48 | 1.18 |
| 9 | 1.13 | F 70% | −1.07 | 0.83 | 1.89 | 0.55 |
| 10 | 1.29 | F 80% | 2.32 | 4.25 | 2.46 | 3.01 |
| 11 | 1.32 | F 84% | 2.62 | 1.71 | 0.70 | 1.68 |
| 12 | 1.44 | F 83% | 0.95 | 1.33 | 2.27 | 1.52 |
| 13 | 1.52 | F 58% | 4.29 | 2.41 | 3.42 | 3.38 |
| 14 | 1.55 | F 69% | 0.58 | 1.51 | 1.06 | 1.05 |
| 15 | 1.64 | F 94% | 3.87 | 3.57 | 2.52 | 3.32 |
| 16 | 1.65 | F 85% | 0.81 | 1.79 | 0.73 | 1.11 |
| 17 | 1.74 | F 91% | 2.52 | 2.79 | 1.10 | 2.14 |
| 18 | 1.89 | F 91% | 3.95 | 3.76 | 2.24 | 3.31 |
| 19 | 1.89 | F 89% | 3.95 | 2.60 | 1.50 | 2.68 |
| 20 | 1.92 | F 84% | 2.82 | 2.56 | 1.39 | 2.26 |
| 21 | 1.98 | F 90% | 2.15 | 1.23 | 2.78 | 2.05 |
| 22 | 2.02 | F 88% | 5.72 | 1.79 | 1.76 | 3.09 |
| 23 | 2.19 | F 73% | 3.58 | 2.06 | 2.26 | 2.63 |
| 24 | 2.25 | F 84% | 3.94 | 3.40 | 2.47 | 3.27 |
| 25 | 2.33 | F 77% | 2.53 | 2.56 | 1.92 | 2.34 |
| 26 | 2.33 | F 85% | 2.44 | 1.09 | 1.42 | 1.65 |
| 27 | 2.38 | F 89% | 1.73 | 2.77 | 1.80 | 2.10 |
| 28 | 2.52 | F 91% | 2.30 | 2.04 | 2.52 | 2.29 |
| 29 | 2.63 | F 87% | 3.37 | 2.11 | 1.33 | 2.27 |
| 30 | 2.64 | F 86% | 2.42 | 2.13 | 1.42 | 1.99 |
| 31 | 2.78 | F 89% | 2.58 | 1.83 | 0.39 | 1.60 |
| 32 | 2.86 | F 85% | 3.69 | 3.11 | 1.60 | 2.80 |
| 33 | 2.96 | F 68% | 1.99 | 1.58 | 2.41 | 1.99 |
| 34 | 2.99 | F 74% | 1.05 | 1.04 | 1.92 | 1.34 |
| 35 | 3.13 | F 75% | 1.09 | 0.77 | 1.63 | 1.16 |
| 36 | 3.21 | F 74% | 2.09 | 2.42 | 1.57 | 2.03 |
| 37 | 3.37 | F 77% | 1.12 | 1.62 | 1.13 | 1.29 |
| 38 | 3.40 | F 67% | 1.24 | 1.65 | 1.93 | 1.60 |
| 39 | 3.49 | F 76% | 0.72 | 1.50 | 1.40 | 1.20 |
| 40 | 3.60 | F 89% | 2.31 | 1.59 | 2.20 | 2.03 |
| 41 | 3.75 | F 54% | 1.36 | 0.37 | 1.65 | 1.12 |
| 42 | 3.86 | F 84% | 0.96 | 1.14 | 1.24 | 1.11 |
| 43 | 3.95 | F 78% | 1.29 | 0.98 | 2.06 | 1.44 |
| 44 | 4.12 | F 70% | 0.97 | 0.91 | 1.90 | 1.26 |
| 45 | 4.20 | F 82% | 0.39 | 0.89 | 1.79 | 1.02 |
| 46 | 4.22 | F 70% | −0.23 | 1.13 | 1.63 | 0.84 |
| 47 | 4.27 | F 79% | 0.48 | 1.24 | 0.56 | 0.76 |
| 48 | 4.32 | F 65% | −0.96 | 1.59 | 0.86 | 0.50 |
| 49 | 4.51 | F 80% | 0.12 | 1.27 | 2.31 | 1.23 |
| 50 | 4.64 | F 92% | 0.88 | 1.26 | 0.54 | 0.89 |
| 51 | 4.72 | F 94% | 1.02 | 1.87 | 0.93 | 1.27 |
| 52 | 4.76 | F 88% | 0.70 | 1.17 | 0.80 | 0.89 |
| 53 | 4.81 | F 81% | 0.10 | 1.72 | 1.31 | 1.04 |
| 54 | 4.95 | F 82% | 1.19 | 2.33 | 0.54 | 1.35 |
| 55 | 5.06 | F 91% | 0.66 | 1.69 | 1.45 | 1.26 |
| 56 | 5.08 | F 81% | 0.21 | 0.72 | 1.40 | 0.77 |
| 57 | 5.55 | F 84% | 1.01 | 1.69 | 1.30 | 1.33 |
| 58 | 5.67 | F 53% | 0.90 | 1.14 | 0.90 | 0.98 |
| 59 | 5.77 | F 89% | 0.03 | 0.39 | 0.90 | 0.44 |
| 60 | 5.89 | F 78% | 1.12 | 0.61 | 1.77 | 1.16 |
| 61 | 6.10 | Na 65% | 2.85 | 0.58 | 0.72 | 1.38 |
| 62 | 6.22 | F 91% | 0.84 | 0.39 | 1.26 | 0.83 |
| 63 | 6.23 | F 61% | 1.71 | 0.93 | 0.37 | 1.01 |
| 64 | 6.44 | Na 62% | 4.56 | 1.49 | −0.11 | 1.98 |
| 65 | 6.74 | F 60% | 1.45 | 1.22 | −0.10 | 0.86 |
| 66 | 7.24 | F 58% | −0.25 | 0.85 | −0.20 | 0.13 |
| 67 | 8.18 | F 89% | 1.18 | 0.19 | 0.29 | 0.55 |
| 68 | 8.23 | F 89% | 1.23 | 0.18 | 0.28 | 0.56 |
| 69 | 10.43 | F 100% | 0.17 | 0.12 | 0.21 | 0.17 |
| 70 | 10.47 | F 100% | 0.19 | 0.10 | 0.39 | 0.23 |
| 71 | 10.54 | F 100% | 0.22 | 0.16 | 0.35 | 0.24 |
| 72 | 10.54 | F 100% | 0.22 | 0.16 | 0.35 | 0.24 |
| 73 | 11.05 | F 100% | 0.09 | 0.20 | 0.17 | 0.15 |
| 74 | 11.11 | F 99% | 0.10 | 0.23 | 0.24 | 0.19 |
| 75 | 11.13 | F 99% | 0.10 | 0.26 | 0.37 | 0.25 |
| 76 | 11.30 | F 99% | 0.16 | 0.27 | 0.46 | 0.30 |
| 77 | 14.28 | F 91% | 0.05 | 0.05 | −0.04 | 0.02 |
| 78 | 14.28 | F 91% | 0.05 | 0.05 | −0.04 | 0.02 |
| 79 | 14.32 | F 91% | 0.09 | 0.07 | 0.05 | 0.07 |
| 80 | 14.36 | F 91% | −0.01 | 0.03 | 0.03 | 0.02 |
| 81 | 14.37 | F 91% | 0.08 | 0.06 | 0.01 | 0.05 |
| 82 | 14.39 | F 91% | 0.04 | 0.09 | 0.08 | 0.07 |
| 83 | 14.54 | F 91% | 0.07 | 0.06 | 0.06 | 0.06 |
| 84 | 14.56 | F 91% | 0.08 | 0.04 | 0.08 | 0.07 |
| 85 | 15.34 | F 90% | 0.06 | 0.09 | 0.15 | 0.10 |
| 86 | 15.35 | F 90% | 0.07 | 0.09 | 0.12 | 0.10 |
| 87 | 15.57 | F 96% | 0.12 | 0.11 | 0.10 | 0.11 |
| 88 | 15.58 | F 91% | 0.06 | 0.12 | 0.18 | 0.12 |
| 89 | 15.62 | F 92% | 0.08 | 0.13 | 0.23 | 0.15 |
| 90 | 15.76 | F 90% | 0.10 | 0.12 | 0.04 | 0.09 |
| 91 | 15.80 | F 89% | 0.10 | 0.07 | 0.22 | 0.13 |
| 92 | 15.82 | F 92% | 0.08 | 0.15 | 0.13 | 0.12 |
| 93 | 15.83 | F 92% | 0.09 | 0.16 | 0.15 | 0.13 |
| 94 | 15.89 | F 94% | 0.15 | 0.05 | 0.19 | 0.13 |
| 95 | 16.20 | F 94% | 0.12 | 0.04 | 0.17 | 0.11 |
| 96 | 16.25 | F 94% | 0.10 | 0.03 | 0.17 | 0.10 |
| 97 | 17.58 | F 71% | 0.04 | −0.08 | −0.09 | −0.04 |
| 98 | 17.69 | F 82% | 0.09 | 0.07 | −0.05 | 0.04 |
| 99 | 17.96 | B 69% | −0.16 | −0.41 | −0.08 | −0.22 |
| 100 | 18.06 | B 53% | −0.09 | −0.22 | −0.10 | −0.14 |
| 101 | 18.34 | B 70% | −0.18 | −0.31 | −0.05 | −0.18 |
| 102 | 18.37 | B 67% | −0.12 | −0.32 | −0.06 | −0.17 |
| 103 | 18.91 | F 82% | 0.20 | 0.06 | −0.07 | 0.06 |
| 104 | 18.94 | F 76% | 0.17 | 0.02 | −0.06 | 0.04 |
| 105 | 22.27 | F 75% | 0.23 | 0.23 | 0.15 | 0.20 |
| 106 | 22.32 | F 76% | 0.20 | 0.18 | 0.18 | 0.19 |
| 107 | 23.12 | F 87% | 0.30 | 0.24 | 0.13 | 0.22 |
| 108 | 23.23 | F 93% | 0.21 | 0.17 | 0.13 | 0.17 |
| 109 | 26.37 | F 98% | 0.03 | −0.02 | 0.03 | 0.01 |
| 110 | 26.38 | F 98% | 0.03 | −0.03 | 0.02 | 0.01 |
| 111 | 26.48 | F 98% | −0.01 | 0.01 | 0.05 | 0.02 |
| 112 | 26.48 | F 99% | −0.01 | 0.01 | 0.05 | 0.02 |
| 113 | 27.42 | B 61% | 0.16 | 0.21 | 0.08 | 0.15 |
| 114 | 27.66 | B 62% | 0.13 | 0.18 | 0.04 | 0.12 |
| 115 | 28.18 | B 72% | 0.29 | 0.30 | 0.08 | 0.22 |
| 116 | 30.08 | B 76% | 0.35 | 0.24 | −0.02 | 0.19 |
| 117 | 33.94 | B 79% | −0.15 | 0.06 | 0.13 | 0.01 |
| 118 | 34.01 | B 79% | −0.12 | 0.08 | 0.12 | 0.03 |
| 119 | 34.85 | B 79% | −0.06 | −0.08 | 0.08 | −0.02 |
| 120 | 34.99 | B 79% | −0.13 | −0.11 | 0.23 | 0.00 |
| 121 | 35.09 | B 79% | 0.01 | −0.06 | 0.13 | 0.02 |
| 122 | 35.23 | B 78% | 0.09 | 0.03 | 0.01 | 0.04 |
| 123 | 35.33 | B 79% | −0.17 | −0.08 | 0.20 | −0.02 |
| 124 | 35.41 | B 79% | −0.15 | −0.03 | 0.20 | 0.01 |
| 125 | 42.18 | B 76% | 0.02 | 0.00 | −0.02 | 0.00 |
| 126 | 42.36 | B 76% | −0.01 | −0.03 | −0.04 | −0.02 |
| 127 | 42.63 | B 76% | 0.02 | 0.03 | −0.02 | 0.01 |
| 128 | 43.56 | B 76% | 0.03 | −0.02 | 0.05 | 0.02 |
| 129 | 43.80 | B 76% | 0.00 | −0.05 | 0.07 | 0.01 |
| 130 | 44.09 | B 76% | −0.05 | −0.04 | 0.02 | −0.02 |
| 131 | 44.18 | B 76% | −0.01 | −0.04 | 0.00 | −0.02 |
| 132 | 45.05 | B 76% | −0.02 | −0.04 | 0.09 | 0.01 |

Over the whole mesh, with the branches numbered by frequency at each wave vector:

| Branch | Range (THz) | Mean γ | Its standard deviation | Heat capacity at 300 K (k) | Mostly |
| --- | --- | --- | --- | --- | --- |
| 1 | 0.32i to 0.67 | 0.61 | 2.92 | 0.979 | F 76% |
| 2 | 0.20 to 0.78 | 1.94 | 1.28 | 0.999 | F 75% |
| 3 | 0.35 to 0.90 | 2.15 | 1.28 | 0.999 | F 74% |
| 4 | 0.71 to 0.97 | 2.03 | 0.95 | 0.998 | F 76% |
| 5 | 0.80 to 1.07 | 2.15 | 0.65 | 0.998 | F 77% |
| 6 | 0.91 to 1.10 | 1.90 | 0.65 | 0.998 | F 78% |
| 7 | 0.96 to 1.20 | 1.99 | 0.65 | 0.997 | F 77% |
| 8 | 1.01 to 1.30 | 1.99 | 0.53 | 0.997 | F 77% |
| 9 | 1.12 to 1.42 | 2.05 | 0.41 | 0.997 | F 78% |
| 10 | 1.17 to 1.48 | 2.01 | 0.47 | 0.996 | F 77% |
| 11 | 1.31 to 1.57 | 2.08 | 0.39 | 0.996 | F 80% |
| 12 | 1.36 to 1.66 | 1.97 | 0.35 | 0.995 | F 80% |
| 13 | 1.45 to 1.72 | 2.14 | 0.36 | 0.995 | F 82% |
| 14 | 1.51 to 1.75 | 2.31 | 0.34 | 0.994 | F 82% |
| 15 | 1.61 to 1.79 | 2.34 | 0.29 | 0.994 | F 84% |
| 16 | 1.68 to 1.82 | 2.43 | 0.31 | 0.993 | F 86% |
| 17 | 1.72 to 1.90 | 2.42 | 0.31 | 0.993 | F 87% |
| 18 | 1.80 to 1.94 | 2.50 | 0.31 | 0.993 | F 87% |
| 19 | 1.85 to 2.00 | 2.56 | 0.37 | 0.992 | F 87% |
| 20 | 1.91 to 2.03 | 2.47 | 0.35 | 0.992 | F 88% |
| 21 | 1.95 to 2.11 | 2.50 | 0.29 | 0.991 | F 87% |
| 22 | 2.01 to 2.15 | 2.52 | 0.33 | 0.991 | F 84% |
| 23 | 2.08 to 2.22 | 2.61 | 0.37 | 0.990 | F 84% |
| 24 | 2.14 to 2.28 | 2.36 | 0.31 | 0.990 | F 84% |
| 25 | 2.20 to 2.33 | 2.34 | 0.25 | 0.989 | F 83% |
| 26 | 2.25 to 2.38 | 2.23 | 0.23 | 0.989 | F 84% |
| 27 | 2.35 to 2.49 | 2.35 | 0.23 | 0.988 | F 86% |
| 28 | 2.40 to 2.54 | 2.34 | 0.23 | 0.987 | F 84% |
| 29 | 2.45 to 2.65 | 2.26 | 0.23 | 0.986 | F 84% |
| 30 | 2.53 to 2.71 | 2.22 | 0.21 | 0.986 | F 84% |
| 31 | 2.61 to 2.87 | 2.15 | 0.28 | 0.985 | F 83% |
| 32 | 2.75 to 2.90 | 2.63 | 0.31 | 0.983 | F 81% |
| 33 | 2.85 to 3.04 | 1.86 | 0.44 | 0.982 | F 72% |
| 34 | 2.98 to 3.16 | 1.87 | 0.21 | 0.980 | F 72% |
| 35 | 3.07 to 3.28 | 1.70 | 0.20 | 0.979 | F 75% |
| 36 | 3.11 to 3.39 | 1.72 | 0.16 | 0.978 | F 75% |
| 37 | 3.34 to 3.44 | 1.26 | 0.10 | 0.976 | F 76% |
| 38 | 3.38 to 3.49 | 1.32 | 0.17 | 0.975 | F 78% |
| 39 | 3.50 to 3.66 | 1.50 | 0.13 | 0.973 | F 76% |
| 40 | 3.59 to 3.70 | 1.58 | 0.17 | 0.972 | F 77% |
| 41 | 3.66 to 3.81 | 1.28 | 0.16 | 0.971 | F 72% |
| 42 | 3.73 to 3.92 | 1.23 | 0.10 | 0.969 | F 75% |
| 43 | 3.95 to 4.11 | 1.14 | 0.13 | 0.966 | F 77% |
| 44 | 4.06 to 4.15 | 1.08 | 0.14 | 0.965 | F 78% |
| 45 | 4.10 to 4.26 | 1.10 | 0.13 | 0.964 | F 82% |
| 46 | 4.14 to 4.32 | 1.16 | 0.13 | 0.963 | F 82% |
| 47 | 4.27 to 4.48 | 0.86 | 0.14 | 0.960 | F 71% |
| 48 | 4.35 to 4.54 | 0.89 | 0.10 | 0.959 | F 72% |
| 49 | 4.58 to 4.69 | 1.05 | 0.07 | 0.955 | F 90% |
| 50 | 4.64 to 4.72 | 1.03 | 0.07 | 0.955 | F 90% |
| 51 | 4.69 to 4.81 | 0.94 | 0.15 | 0.953 | F 84% |
| 52 | 4.73 to 4.83 | 0.88 | 0.11 | 0.952 | F 81% |
| 53 | 4.79 to 5.04 | 1.15 | 0.17 | 0.950 | F 83% |
| 54 | 4.91 to 5.08 | 1.17 | 0.12 | 0.948 | F 82% |
| 55 | 5.01 to 5.23 | 1.15 | 0.18 | 0.946 | F 76% |
| 56 | 5.08 to 5.39 | 1.13 | 0.13 | 0.944 | F 75% |
| 57 | 5.22 to 5.66 | 1.20 | 0.13 | 0.940 | F 69% |
| 58 | 5.40 to 5.80 | 1.14 | 0.15 | 0.936 | F 69% |
| 59 | 5.60 to 5.94 | 0.88 | 0.13 | 0.933 | F 72% |
| 60 | 5.66 to 5.99 | 0.88 | 0.10 | 0.931 | F 77% |
| 61 | 5.87 to 6.22 | 1.09 | 0.23 | 0.925 | F 63% |
| 62 | 6.02 to 6.27 | 1.04 | 0.17 | 0.923 | F 68% |
| 63 | 6.26 to 6.48 | 0.97 | 0.35 | 0.919 | F 63% |
| 64 | 6.29 to 6.55 | 1.13 | 0.40 | 0.917 | F 58% |
| 65 | 6.73 to 7.38 | 0.40 | 0.12 | 0.905 | F 62% |
| 66 | 6.83 to 7.49 | 0.27 | 0.04 | 0.900 | F 58% |
| 67 | 8.20 to 8.47 | 0.74 | 0.13 | 0.864 | F 82% |
| 68 | 8.24 to 8.51 | 0.74 | 0.14 | 0.863 | F 81% |
| 69 | 10.39 to 10.45 | 0.17 | 0.01 | 0.798 | F 100% |
| 70 | 10.40 to 10.47 | 0.21 | 0.02 | 0.797 | F 100% |
| 71 | 10.52 to 10.64 | 0.23 | 0.02 | 0.792 | F 100% |
| 72 | 10.55 to 10.67 | 0.26 | 0.01 | 0.791 | F 100% |
| 73 | 11.02 to 11.07 | 0.16 | 0.01 | 0.776 | F 99% |
| 74 | 11.03 to 11.11 | 0.18 | 0.01 | 0.775 | F 99% |
| 75 | 11.15 to 11.31 | 0.25 | 0.01 | 0.770 | F 99% |
| 76 | 11.26 to 11.32 | 0.28 | 0.01 | 0.767 | F 99% |
| 77 | 14.28 to 14.29 | 0.03 | 0.01 | 0.659 | F 91% |
| 78 | 14.28 to 14.30 | 0.03 | 0.01 | 0.658 | F 91% |
| 79 | 14.31 to 14.35 | 0.06 | 0.01 | 0.657 | F 91% |
| 80 | 14.33 to 14.37 | 0.05 | 0.01 | 0.656 | F 91% |
| 81 | 14.38 to 14.40 | 0.04 | 0.01 | 0.655 | F 91% |
| 82 | 14.39 to 14.41 | 0.04 | 0.02 | 0.654 | F 91% |
| 83 | 14.54 to 14.56 | 0.07 | 0.00 | 0.649 | F 91% |
| 84 | 14.56 to 14.57 | 0.07 | 0.01 | 0.648 | F 91% |
| 85 | 15.31 to 15.38 | 0.10 | 0.00 | 0.619 | F 91% |
| 86 | 15.34 to 15.40 | 0.10 | 0.00 | 0.618 | F 91% |
| 87 | 15.53 to 15.60 | 0.12 | 0.00 | 0.611 | F 92% |
| 88 | 15.55 to 15.61 | 0.12 | 0.01 | 0.610 | F 92% |
| 89 | 15.62 to 15.69 | 0.12 | 0.01 | 0.608 | F 94% |
| 90 | 15.68 to 15.78 | 0.10 | 0.01 | 0.605 | F 93% |
| 91 | 15.76 to 15.83 | 0.10 | 0.01 | 0.603 | F 91% |
| 92 | 15.77 to 15.84 | 0.12 | 0.01 | 0.602 | F 92% |
| 93 | 15.83 to 15.94 | 0.14 | 0.01 | 0.600 | F 92% |
| 94 | 15.85 to 15.97 | 0.15 | 0.01 | 0.600 | F 92% |
| 95 | 16.17 to 16.22 | 0.10 | 0.00 | 0.588 | F 93% |
| 96 | 16.18 to 16.26 | 0.11 | 0.01 | 0.587 | F 94% |
| 97 | 17.60 to 17.94 | −0.03 | 0.03 | 0.533 | F 71% |
| 98 | 17.67 to 18.00 | 0.01 | 0.03 | 0.530 | F 76% |
| 99 | 17.93 to 18.23 | −0.18 | 0.02 | 0.520 | B 62% |
| 100 | 17.95 to 18.32 | −0.15 | 0.02 | 0.518 | B 59% |
| 101 | 18.33 to 18.68 | −0.13 | 0.03 | 0.507 | B 62% |
| 102 | 18.35 to 18.93 | −0.06 | 0.07 | 0.499 | F 48% |
| 103 | 18.81 to 19.16 | 0.02 | 0.03 | 0.490 | F 71% |
| 104 | 18.84 to 19.50 | 0.02 | 0.03 | 0.487 | F 68% |
| 105 | 22.29 to 22.59 | 0.18 | 0.01 | 0.377 | F 78% |
| 106 | 22.32 to 22.72 | 0.16 | 0.02 | 0.374 | F 80% |
| 107 | 23.06 to 23.21 | 0.22 | 0.01 | 0.356 | F 88% |
| 108 | 23.08 to 23.25 | 0.19 | 0.01 | 0.354 | F 91% |
| 109 | 26.37 to 26.38 | 0.01 | 0.00 | 0.270 | F 98% |
| 110 | 26.37 to 26.38 | 0.01 | 0.00 | 0.270 | F 98% |
| 111 | 26.47 to 26.49 | 0.02 | 0.00 | 0.267 | F 98% |
| 112 | 26.48 to 26.50 | 0.02 | 0.00 | 0.267 | F 98% |
| 113 | 27.43 to 27.95 | 0.15 | 0.01 | 0.241 | B 63% |
| 114 | 27.60 to 28.09 | 0.13 | 0.02 | 0.236 | B 65% |
| 115 | 28.20 to 29.82 | 0.22 | 0.02 | 0.222 | B 72% |
| 116 | 28.52 to 30.07 | 0.20 | 0.01 | 0.206 | B 74% |
| 117 | 33.94 to 34.22 | 0.01 | 0.00 | 0.129 | B 79% |
| 118 | 34.00 to 34.36 | 0.02 | 0.00 | 0.127 | B 79% |
| 119 | 34.75 to 34.99 | −0.01 | 0.01 | 0.119 | B 79% |
| 120 | 34.83 to 35.08 | 0.00 | 0.01 | 0.117 | B 79% |
| 121 | 35.12 to 35.40 | 0.01 | 0.01 | 0.114 | B 79% |
| 122 | 35.21 to 35.51 | 0.01 | 0.01 | 0.113 | B 79% |
| 123 | 35.37 to 36.14 | 0.03 | 0.02 | 0.108 | B 79% |
| 124 | 35.46 to 36.47 | 0.04 | 0.02 | 0.105 | B 79% |
| 125 | 42.19 to 42.45 | 0.00 | 0.00 | 0.053 | B 76% |
| 126 | 42.24 to 42.54 | 0.00 | 0.01 | 0.052 | B 76% |
| 127 | 42.68 to 43.15 | 0.00 | 0.01 | 0.049 | B 76% |
| 128 | 43.00 to 43.71 | 0.00 | 0.01 | 0.047 | B 76% |
| 129 | 43.84 to 44.18 | 0.00 | 0.01 | 0.043 | B 76% |
| 130 | 44.08 to 44.30 | −0.01 | 0.00 | 0.043 | B 76% |
| 131 | 44.20 to 44.96 | 0.00 | 0.01 | 0.041 | B 76% |
| 132 | 44.66 to 45.14 | 0.01 | 0.00 | 0.039 | B 76% |

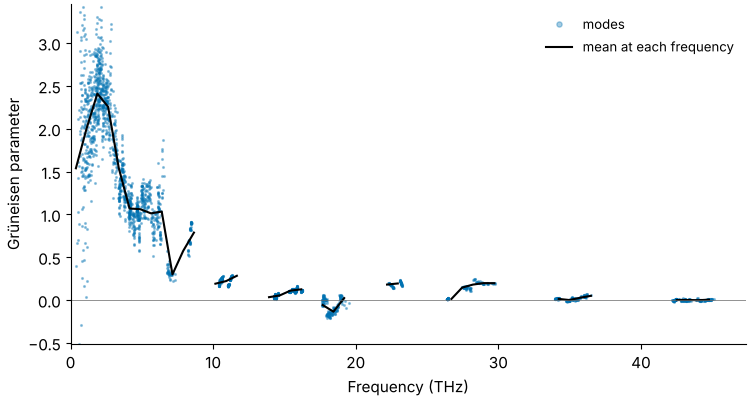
The volume Grüneisen parameters of 2,500 modes of S182 picked at random from the mesh, of which 19 lie outside the plot. A positive one softens as the crystal swells. Modes with a negative one hold 3.9% of the heat capacity at 300 K.

#### Expansion to first order

Warming at a fixed cell builds up a thermal pressure, positive in compression, whose slope with temperature is Σ c·γᵢ/V over the modes, where c is a mode's heat capacity. Letting the cell yield turns that into α = S·Σ c·γ/V. At 300 K, Cv = 2.1231 k per atom and V = 13.331 Å³ per atom, so Cv/V = 2.1989 MPa/K.

| Direction | γ, weighted by heat capacity | Thermal pressure's slope (MPa/K) | α (10⁻⁶/K) |
| --- | --- | --- | --- |
| xx | 1.333 | 2.931 | 76.62 |
| yy | 1.142 | 2.510 | 76.11 |
| zz | 1.100 | 2.418 | 34.64 |
| yz | 0.001 | 0.003 | 1.10 |
| xz | 0.003 | 0.006 | 0.94 |
| xy | 0.094 | 0.206 | 27.37 |

The first three add up to a volume coefficient of 187.4×10⁻⁶/K, and the shears are engineering strains. The tensor's principal values are 34.6, 62.7, 90.1×10⁻⁶/K. Zero-point motion alone swells the static cell by 1.58% in volume. The heat capacity at constant pressure adds T·V·α·C·α, which is 0.1463 k per atom at 300 K.

| T (K) | γ = αBV/Cv | α along a (10⁻⁶/K) | along b | along c | α volume | Volume over the static one (%) | Cp (J/(K mol of atoms)) |
| --- | --- | --- | --- | --- | --- | --- | --- |
| 30 | 2.008 | 32.01 | 23.61 | 11.58 | 67.36 | 1.657 | 3.748 |
| 40 | 1.974 | 42.60 | 33.95 | 15.39 | 92.09 | 1.737 | 5.231 |
| 50 | 1.917 | 49.87 | 42.21 | 18.77 | 111.01 | 1.839 | 6.516 |
| 75 | 1.786 | 60.47 | 55.90 | 24.68 | 141.23 | 2.159 | 8.969 |
| 100 | 1.680 | 66.07 | 63.41 | 27.99 | 157.69 | 2.534 | 10.731 |
| 125 | 1.584 | 69.43 | 67.78 | 30.00 | 167.44 | 2.941 | 12.167 |
| 150 | 1.497 | 71.62 | 70.48 | 31.34 | 173.67 | 3.368 | 13.428 |
| 200 | 1.357 | 74.24 | 73.48 | 32.98 | 180.93 | 4.257 | 15.590 |
| 250 | 1.255 | 75.70 | 75.01 | 33.97 | 184.91 | 5.172 | 17.375 |
| 300 | 1.181 | 76.60 | 75.90 | 34.63 | 187.37 | 6.104 | 18.869 |

Under 30 K the mesh is too coarse for the few modes that count. By 350 K the strain from warming has passed 1.7% in the mean or 3% in one direction, and a theory of first order gives no value.

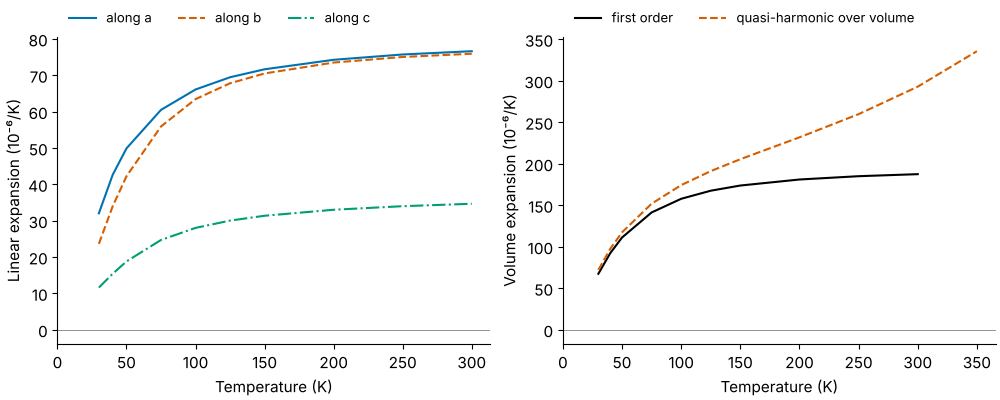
The coefficients of thermal expansion of S182, along the conventional cell's axes to first order (left) and of its volume (right). The first-order curves end before the strain from warming passes 1.7% in the mean or 3% in one direction. The quasi-harmonic curve ends where its least free energy leaves the volumes in the fit, or at 1,000 K.

#### The quasi-harmonic approximation over volume

At each of these volumes the cell's shape and the atoms were relaxed in the static potential, and the phonons were calculated again. Energies are in meV per atom, the static one being measured from the static minimum.

| Change (%) | Volume (Å³/atom) | Static energy | Static pressure (GPa) | Lowest mode (THz) | Mean (THz) | Phonons' free energy at 0 K | 300 K | 600 K | 900 K | In the fit |
| --- | --- | --- | --- | --- | --- | --- | --- | --- | --- | --- |
| −3.5 | 12.864 | 0.79 | 0.576 | 0.43i | 13.048 | 80.94 | 38.25 | −63.29 | −199.53 | yes |
| −2.0 | 13.064 | 0.25 | 0.306 | 0.39i | 13.006 | 80.68 | 37.35 | −65.03 | −202.14 | yes |
| −1.0 | 13.197 | 0.06 | 0.145 | 0.32i | 12.975 | 80.49 | 36.66 | −66.37 | −204.13 | yes |
| 0.0 | 13.331 | 0.00 | 0.000 | 0.30i | 12.945 | 80.30 | 35.97 | −67.70 | −206.11 | yes |
| 1.0 | 13.464 | 0.06 | −0.132 | 0.29i | 12.916 | 80.13 | 35.28 | −69.04 | −208.11 | yes |
| 2.0 | 13.597 | 0.22 | −0.251 | 0.27i | 12.890 | 79.97 | 34.63 | −70.31 | −210.00 | yes |
| 3.5 | 13.797 | 0.63 | −0.409 | 0.28i | 12.855 | 79.75 | 33.69 | −72.12 | −212.71 | yes |
| 5.0 | 13.997 | 1.23 | −0.544 | 0.27i | 12.820 | 79.53 | 32.71 | −74.04 | −215.57 | yes |
| 7.0 | 14.264 | 2.26 | −0.694 | 0.29i | 12.778 | 79.27 | 31.51 | −76.40 | −219.09 | yes |
| 9.5 | 14.597 | 3.87 | −0.844 | 0.34i | 12.730 | 78.97 | 30.04 | −79.26 | −223.35 | yes |

Modes that are imaginary or under 0.1 THz are left out of the sums, and take their entropy with them. So the fit uses the longest run of volumes round the static one in which a real lowest mode keeps a third of its frequency, the share that is left out changes by under 0.05%, the cell relaxed, and the results lie on smooth curves.

The static energy is fitted by a third-order Birch–Murnaghan curve, which gives the calculated pressures within 0.01 GPa, and the phonons' free energy by a parabola, which misses it at 300 K by at most 0.067 meV per atom. Their sum F is least at the equilibrium volume. There B = V·∂²F/∂V², α = (∂s/∂V)/B with s the entropy, and Cp = Cv + T·V·B·α².

| T (K) | Volume (Å³/atom) | B (GPa) | α volume (10⁻⁶/K) | The same to first order | Cp (J/(K mol of atoms)) |
| --- | --- | --- | --- | --- | --- |
| 0 | 13.5338 | 13.0 | 0.0 | 0.0 | 0.000 |
| 50 | 13.5711 | 12.5 | 117.3 | 111.0 | 6.666 |
| 75 | 13.6174 | 12.2 | 151.8 | 141.2 | 9.108 |
| 100 | 13.6729 | 11.7 | 174.2 | 157.7 | 10.862 |
| 125 | 13.7357 | 11.3 | 191.0 | 167.4 | 12.300 |
| 150 | 13.8041 | 10.8 | 205.4 | 173.7 | 13.577 |
| 200 | 13.9558 | 9.8 | 231.8 | 180.9 | 15.813 |
| 250 | 14.1282 | 8.8 | 259.7 | 184.9 | 17.738 |
| 300 | 14.3240 | 7.8 | 292.8 | 187.4 | 19.461 |
| 350 | 14.5502 | 6.7 | 335.5 | none | 21.089 |

By 400 K the least free energy has left the volumes in the fit, and no value is given.

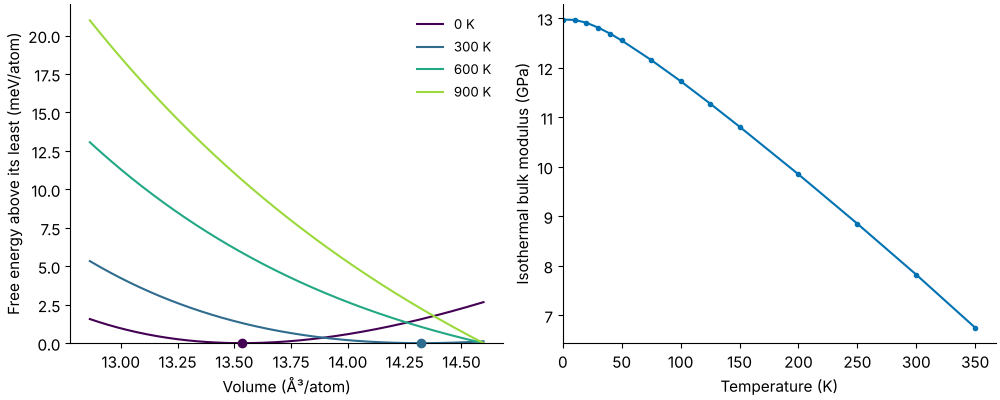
The fitted quasi-harmonic free energy of S182 against volume, each curve measured from its own lowest value, with a dot on each minimum that lies inside the range (left). The bulk modulus is the curvature at the minimum (right).

#### Error bars

The first-order calculation was repeated with a supercell of 1408 atoms, a mesh of 6×6×4 and strains of ±1.0%. Its lowest mode is 0.38i THz. At 300 K the two runs give the following.

| Run | α along a (10⁻⁶/K) | along b | along c | α volume | γ = αBV/Cv | Static B (GPa) | Cp (J/(K mol of atoms)) | Entropy (J/(K mol of atoms)) |
| --- | --- | --- | --- | --- | --- | --- | --- | --- |
| Main | 76.60 | 75.90 | 34.63 | 187.37 | 1.18 | 13.86 | 18.87 | 25.91 |
| Repeated | 68.70 | 80.96 | 40.68 | 190.59 | 1.20 | 13.87 | 18.88 | 25.89 |

The fit over volume was repeated without an outer volume.

| Fit | B (GPa) | α volume (10⁻⁶/K) |
| --- | --- | --- |
| All volumes | 7.82 | 292.80 |
| Without the smallest | 8.46 | 266.53 |

| Value | Source | Arithmetic | Change |
| --- | --- | --- | --- |
| Volume expansion, first order (10⁻⁶/K) | supercell, mesh and strain | 190.59 − 187.37 | 3.22 |
| Volume expansion, first order (10⁻⁶/K) | the two theories | 292.80 − 187.37 | 105.43 |
| Volume expansion, quasi-harmonic over volume (10⁻⁶/K) | the two theories | 187.37 − 292.80 | −105.43 |
| Volume expansion, quasi-harmonic over volume (10⁻⁶/K) | the fit's range | 266.53 − 292.80 | −26.27 |
| Grüneisen parameter, αBV/Cv | supercell, mesh and strain | 1.20 − 1.18 | 0.02 |
| Grüneisen parameter, αBV/Cv | the two theories | 105.43 × 0.0063, which is BV/Cv in 10⁶ K | 0.66 |
| Cp (J/(K mol of atoms)) | supercell, mesh and strain | 18.88 − 18.87 | 0.01 |
| Cp (J/(K mol of atoms)) | the expansion's bar | 2 × 105.48/187.37 × 1.22, which is Cp − Cv | 1.37 |
| Vibrational entropy (J/(K mol of atoms)) | supercell, mesh and strain | 25.89 − 25.91 | −0.02 |
| Static bulk modulus (GPa) | supercell, mesh and strain | 13.87 − 13.86 | 0.01 |
| Bulk modulus, quasi-harmonic over volume (GPa) | the fit's range | 8.46 − 7.82 | 0.64 |

A value's bar is the root of the sum of the squares of its changes, and at least one in the last place that is printed.

### The polymorph's values

| At 300 K | Value | Error bar | The bar covers |
| --- | --- | --- | --- |
| Volume expansion, first order (10⁻⁶/K) | 187.4 | ±105.5 | supercell, mesh and strain; the two theories |
| Volume expansion, quasi-harmonic over volume (10⁻⁶/K) | 292.8 | ±108.7 | the two theories; the fit's range |
| Grüneisen parameter, αBV/Cv | 1.18 | ±0.66 | supercell, mesh and strain; the two theories |
| Cp (J/(K mol of atoms)) | 18.87 | ±1.37 | supercell, mesh and strain; the expansion's bar |
| Vibrational entropy (J/(K mol of atoms)) | 25.91 | ±0.02 | supercell, mesh and strain |
| Static bulk modulus (GPa) | 13.9 | ±0.1 | supercell, mesh and strain |
| Bulk modulus, quasi-harmonic over volume (GPa) | 7.8 | ±0.6 | the fit's range |
| Cp (J/(g K)) | 0.844 | ±0.061 | supercell, mesh and strain; the expansion's bar |
| Debye temperature of the hot limit, from the mean square frequency (K) | 1111 | not calculated | nothing |

The linear expansion of S182 at 300 K, to first order and in 10⁻⁶/K, is:

| Run | Along a | Along b | Along c | Least principal value | Middle | Greatest |
| --- | --- | --- | --- | --- | --- | --- |
| Main | 76.6 | 75.9 | 34.6 | 34.6 | 62.7 | 90.1 |
| Repeated with other settings | 68.7 | 81.0 | 40.7 | 40.5 | 58.7 | 91.4 |

As a test, six supercells were drawn from the harmonic phonons' own distribution of displacements, with zero-point motion. This is the rms force that the harmonic constants miss in them, as a share of the whole, at the first of 100, 300 and 600 K where it passes 40%. The test's supercell is smaller than the phonons', and has harmonic constants of its own. A large share need not shift an element's mean frequency much.

| T (K) | All atoms of S182 | B | F | Na | Sb |
| --- | --- | --- | --- | --- | --- |
| 300 | 65% | 39% | 76% | 55% | 44% |

No bar covers anharmonicity beyond the quasi-harmonic level or the functional's error. For these phonons DFT's structure of S182 was relaxed afresh in the learned potential, which changed it by 3.6% in volume and up to 0.84 Å in an atom's place. The phonons are those of the result, which can differ from the search's structure too. With the force constants interpolated between the supercell's own wave vectors, S182 has imaginary modes down to 0.37i THz, which are left out of any sum that meets them. At q = (−4/9, −1/9, 2/9) in the conventional cell's reciprocal axes, interpolation gives 0.37i THz, and a supercell that holds that wave vector gives 0.49 THz. So that mode is an artefact of the interpolation. False softness tends to overstate the atoms' thermal motion, and makes other values that hang on the lowest modes less sure. In S182 65% of the rms force at 300 K isn't harmonic, so its values at that temperature and above are rough. No separate long-range electric term is added to the phonons, so the splitting of longitudinal from transverse optical modes is missing at Γ and rough near it. Values above room temperature assume that the phase survives.

## Inelastic neutron scattering of polymorph S182

The phonons here are calculated in the learned interatomic potential that was used for the structure search.

A neutron that creates a phonon loses that phonon's energy, so the scattering at each momentum transfer Q maps the spectrum. For one mode of angular frequency ω and eigenvector e, the strength is |Σ b·exp(−Q·U·Q/2)·(Q·e)/√m|²·(n + 1)·ħ/(2ω). Σ runs over the primitive cell's N atoms, b is the natural element's coherent scattering length in pymatgen's table, U the atom's mean square displacement, m its mass and n the mode's occupation. The dynamical matrix is taken at Q with the atoms' positions in its phases, so e already holds the phase factor through which the atoms interfere. S(Q, E) is the sum of the strengths in an energy bin, averaged over the directions of Q, and divided by N and by the bin's width. Modes under 0.1 THz are left out.

### Polymorph S182

The phonons are the learned potential's, from a supercell of 3080 atoms. In each of 40 shells of Q, 0.25 1/Å thick, 100 vectors were drawn at random. The table gives S(Q, E) in thousandths of fm² per meV and atom, averaged over ranges of Q in 1/Å. Empty rows are skipped. Below the optical modes the scattering comes from few of the vectors, and is the least sure. Warming fills the low modes, but its thermal factor also weakens every one-phonon line, so the warm spectrum can lie under the cold one at high energies.

| Energy (meV) | 20 K, Q 0 to 2 | 20 K, Q 2 to 4 | 20 K, Q 4 to 6 | 20 K, Q 6 to 8 | 20 K, Q 8 to 10 | 300 K, Q 2 to 10 |
| --- | --- | --- | --- | --- | --- | --- |
| 0.0 to 2.6 | 11.7 | 75.8 | 200.6 | 287.5 | 398.0 | 370.9 |
| 2.6 to 5.2 | 24.5 | 159.9 | 407.5 | 602.0 | 777.3 | 450.5 |
| 5.2 to 7.8 | 16.7 | 114.4 | 297.3 | 452.3 | 556.9 | 226.7 |
| 7.8 to 10.4 | 13.8 | 94.8 | 234.7 | 355.3 | 445.1 | 147.7 |
| 10.4 to 12.9 | 8.6 | 45.7 | 111.2 | 163.7 | 227.4 | 67.7 |
| 12.9 to 15.5 | 6.7 | 36.0 | 86.1 | 137.5 | 186.5 | 50.2 |
| 15.5 to 18.1 | 3.8 | 27.2 | 65.8 | 100.9 | 128.9 | 32.2 |
| 18.1 to 20.7 | 4.2 | 26.0 | 63.5 | 100.0 | 124.6 | 23.9 |
| 20.7 to 23.3 | 2.6 | 15.6 | 35.5 | 60.2 | 83.2 | 16.4 |
| 23.3 to 25.9 | 2.3 | 12.3 | 30.0 | 49.8 | 68.1 | 14.9 |
| 25.9 to 28.5 | 1.3 | 6.4 | 16.0 | 27.2 | 37.6 | 7.7 |
| 28.5 to 31.1 | 0.5 | 2.8 | 6.7 | 12.4 | 15.6 | 3.2 |
| 31.1 to 33.7 | 0.0 | 0.0 | 0.0 | 0.0 | 0.0 | 0.0 |
| 33.7 to 36.2 | 0.9 | 4.2 | 11.1 | 18.1 | 25.5 | 5.6 |
| 41.4 to 44.0 | 1.4 | 7.0 | 19.0 | 28.8 | 35.9 | 4.6 |
| 44.0 to 46.6 | 1.2 | 5.9 | 15.3 | 25.4 | 31.1 | 4.3 |
| 46.6 to 49.2 | 0.4 | 1.9 | 4.9 | 8.3 | 9.9 | 1.4 |
| 56.9 to 59.5 | 0.9 | 4.3 | 21.5 | 28.2 | 30.8 | 2.4 |
| 59.5 to 62.1 | 0.6 | 2.4 | 11.5 | 14.7 | 16.5 | 1.3 |
| 62.1 to 64.7 | 0.8 | 3.9 | 18.9 | 23.5 | 33.4 | 4.5 |
| 64.7 to 67.3 | 1.5 | 6.7 | 30.7 | 41.9 | 58.6 | 7.7 |
| 72.5 to 75.1 | 0.4 | 4.3 | 11.6 | 17.5 | 24.6 | 3.6 |
| 75.1 to 77.7 | 0.2 | 3.2 | 8.9 | 13.3 | 18.6 | 2.1 |
| 77.7 to 80.2 | 0.4 | 2.5 | 7.0 | 10.2 | 15.8 | 2.4 |
| 80.2 to 82.8 | 0.0 | 0.0 | 0.1 | 0.1 | 0.1 | 0.0 |
| 90.6 to 93.2 | 0.4 | 1.1 | 3.8 | 6.3 | 6.5 | 1.2 |
| 93.2 to 95.8 | 0.6 | 1.5 | 5.5 | 9.6 | 10.7 | 1.7 |
| 95.8 to 98.4 | 0.2 | 0.5 | 1.9 | 3.3 | 3.4 | 0.5 |
| 108.7 to 111.3 | 0.9 | 2.4 | 8.2 | 12.3 | 14.0 | 1.2 |
| 111.3 to 113.9 | 0.0 | 0.5 | 0.7 | 1.6 | 2.1 | 0.4 |
| 113.9 to 116.5 | 0.2 | 2.1 | 4.0 | 7.8 | 11.0 | 1.8 |
| 116.5 to 119.1 | 0.1 | 1.4 | 2.2 | 5.2 | 6.3 | 1.1 |
| 119.1 to 121.7 | 0.1 | 0.8 | 1.2 | 2.8 | 3.8 | 0.6 |
| 121.7 to 124.3 | 0.1 | 0.6 | 0.8 | 2.4 | 2.8 | 0.5 |
| 124.3 to 126.8 | 0.0 | 0.0 | 0.0 | 0.1 | 0.1 | 0.0 |
| 139.8 to 142.4 | 0.3 | 2.8 | 3.7 | 8.4 | 10.8 | 1.8 |
| 142.4 to 145.0 | 0.2 | 2.4 | 3.3 | 7.8 | 10.4 | 1.7 |
| 145.0 to 147.6 | 0.3 | 3.4 | 4.6 | 10.9 | 14.1 | 2.4 |
| 147.6 to 150.1 | 0.1 | 1.9 | 2.4 | 5.7 | 7.6 | 1.3 |
| 150.1 to 152.7 | 0.0 | 0.0 | 0.1 | 0.2 | 0.2 | 0.0 |
| 173.4 to 176.0 | 0.2 | 2.2 | 2.7 | 5.4 | 7.4 | 0.6 |
| 176.0 to 178.6 | 0.1 | 1.4 | 1.6 | 3.5 | 4.9 | 0.4 |
| 178.6 to 181.2 | 0.1 | 0.8 | 1.0 | 1.9 | 2.8 | 0.2 |
| 181.2 to 183.8 | 0.2 | 2.4 | 2.8 | 6.0 | 8.7 | 0.8 |
| 183.8 to 186.4 | 0.1 | 1.8 | 2.3 | 4.7 | 7.0 | 0.6 |
| 186.4 to 189.0 | 0.0 | 0.0 | 0.1 | 0.2 | 0.2 | 0.0 |

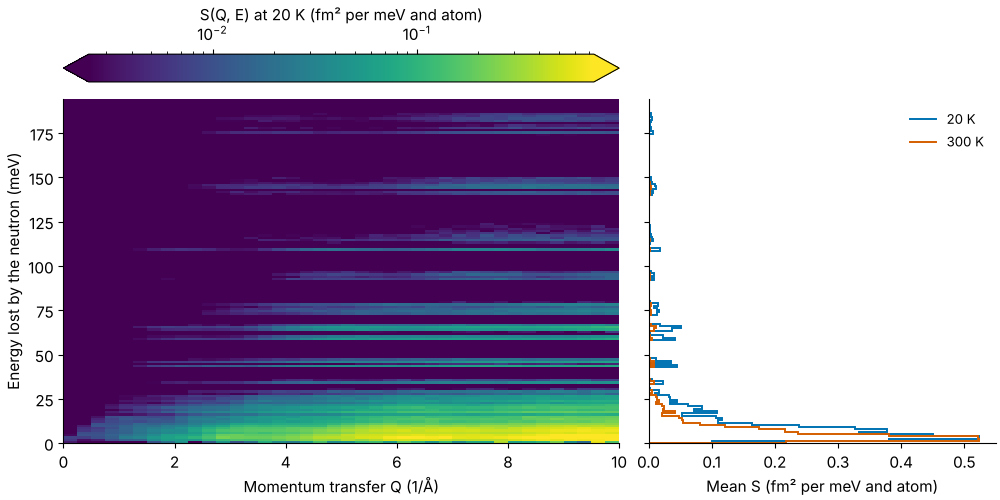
The coherent one-phonon scattering by a powder of S182 at 20 K (left, on a logarithmic scale), and its mean over Q from 2 to 10 1/Å at two temperatures (right). The speckle comes from sampling 100 vectors in each shell of Q.

These are the peaks of the mean spectrum at 20 K. A peak is a bin, 1.29 meV wide, that stands over three combined standard errors above the dip between it and any higher one. The search starts after the first bin that lies wholly above 0.1 THz, and at most the ten highest are listed.

| Energy (meV) | THz | S (fm² per meV and atom) | Standard error of S over ten batches of directions |
| --- | --- | --- | --- |
| 3.2 | 0.78 | 0.5234 | ±0.0058 |
| 7.1 | 1.72 | 0.3769 | ±0.0043 |
| 13.6 | 3.29 | 0.1167 | ±0.0018 |
| 17.5 | 4.22 | 0.1083 | ±0.0013 |
| 20.1 | 4.85 | 0.0843 | ±0.0011 |
| 23.9 | 5.79 | 0.0456 | ±0.0005 |
| 43.4 | 10.48 | 0.0453 | ±0.0006 |
| 45.9 | 11.11 | 0.0357 | ±0.0007 |
| 58.9 | 14.24 | 0.0425 | ±0.0003 |
| 65.4 | 15.80 | 0.0511 | ±0.0005 |

### Limits

As a test, six supercells were drawn from the harmonic phonons' own distribution of displacements, with zero-point motion. This is the rms force that the harmonic constants miss in them, as a share of the whole, at the first of 100, 300 and 600 K where it passes 40%. The test's supercell is smaller than the phonons', and has harmonic constants of its own. A large share need not shift an element's mean frequency much.

| T (K) | All atoms of S182 | B | F | Na | Sb |
| --- | --- | --- | --- | --- | --- |
| 300 | 65% | 39% | 76% | 55% | 44% |

The bars cover the sampling alone. Incoherent scattering, absorption, scattering by several phonons and the modes' widths are left out, as is which Q and E an instrument can reach. For these phonons DFT's structure of S182 was relaxed afresh in the learned potential, which changed it by 3.6% in volume and up to 0.84 Å in an atom's place. The phonons are those of the result, which can differ from the search's structure too. With the force constants interpolated between the supercell's own wave vectors, S182 has imaginary modes down to 0.37i THz, which are left out of any sum that meets them. At q = (−4/9, −1/9, 2/9) in the conventional cell's reciprocal axes, interpolation gives 0.37i THz, and a supercell that holds that wave vector gives 0.49 THz. So that mode is an artefact of the interpolation. False softness tends to overstate the atoms' thermal motion, and makes other values that hang on the lowest modes less sure. In S182 65% of the rms force at 300 K isn't harmonic, so its values at that temperature and above are rough. No separate long-range electric term is added to the phonons, so the splitting of longitudinal from transverse optical modes is missing at Γ and rough near it. Neutrons are strongly absorbed by natural B, and that absorption is left out.

## Powder patterns and thermal motion of polymorph S182

DFT here is VASP in r²SCAN+rVV10.

The phonons here are calculated in the learned interatomic potential that was used for the structure search.

A powder pattern is how a laboratory would recognise the phase. The lines' places follow from the cell by Bragg's law, λ = 2d sin θ, and their strengths from the structure factor F = Σ f·exp(−2π² g·U·g)·exp(2πi g·r), summed over the atoms. Here g is the reciprocal vector of length 1/d, r an atom's place, U its tensor of mean square displacements, and f its scattering strength. For X-rays f starts at the atomic number and falls with sin θ/λ, and for neutrons it's a fixed length, which doesn't grow with the atomic number. Both come from standard tables for neutral, natural atoms. The wavelength is set to λ = 1.5406 Å (copper Kα₁) throughout.

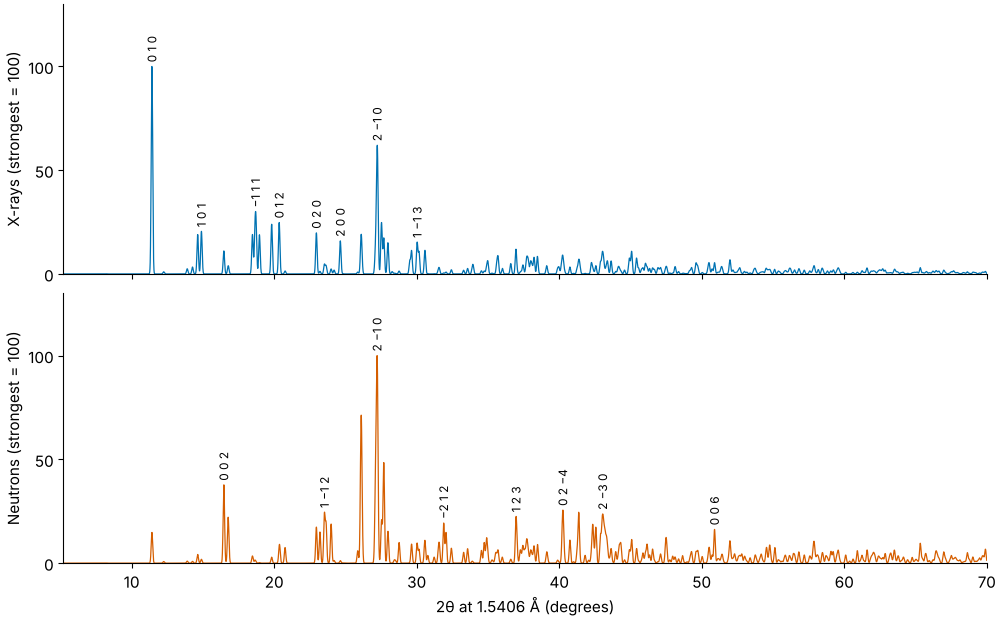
The calculated powder pattern of S182, for X-rays (top) and neutrons (bottom). Lines are given a full width of 0.12°, and some strong peaks are labelled, in the conventional cell of S182, by the reflection that adds the most at their top.

### Polymorph S182

DFT's static cell, in P1, has a = 7.051, b = 7.563 and c = 10.625 Å, with α = 91.6°, β = 91.1° and γ = 90.5°. The thermal strain comes from the learned potential's phonons in twelve strained cells. To first order it is the elastic compliance times Σ E·γ/V, where E is a mode's energy with its zero-point part, γ its Grüneisen tensor and V the volume. At 300 K that gives 2.42%, 2.38% and 1.29% along a, b and c. The cell then has a = 7.221, b = 7.743 and c = 10.763 Å, with α = 91.6°, β = 91.1° and γ = 90.1°, which is 6.2% larger in volume. The fractional coordinates are left as DFT's.

#### Thermal motion

An atom of mass m has U = Σ E·e·e*/(m·ω²), averaged over the mesh's wave vectors and summed over the branches, where E is a mode's energy with its zero-point part and e the atom's part of its eigenvector. These come from the learned potential's harmonic phonons, on a mesh of 8×8×6. A finite mesh misses a little of the longest waves' motion. At 300 K the distinct sites have the following, in Å², with B = 8π²U for the mean.

| Element and Wyckoff letter | x | y | z | Least U | Middle | Greatest | Mean U | B |
| --- | --- | --- | --- | --- | --- | --- | --- | --- |
| B a | 0.3832 | 0.3645 | 0.0750 | 0.0189 | 0.0308 | 0.0420 | 0.0306 | 2.41 |
| B a | 0.6308 | 0.9052 | 0.5722 | 0.0333 | 0.0575 | 0.0804 | 0.0571 | 4.51 |
| B a | 0.1634 | 0.0337 | 0.4207 | 0.0308 | 0.0449 | 0.1134 | 0.0630 | 4.98 |
| B a | 0.8845 | 0.5718 | 0.9380 | 0.0223 | 0.0250 | 0.0476 | 0.0316 | 2.50 |
| B a | 0.1912 | 0.9344 | 0.9371 | 0.0307 | 0.0451 | 0.1125 | 0.0627 | 4.95 |
| B a | 0.4704 | 0.3849 | 0.4443 | 0.0219 | 0.0251 | 0.0466 | 0.0312 | 2.46 |
| B a | 0.9679 | 0.5900 | 0.5767 | 0.0190 | 0.0307 | 0.0417 | 0.0305 | 2.41 |
| B a | 0.7113 | 0.0356 | 0.0700 | 0.0339 | 0.0575 | 0.0805 | 0.0573 | 4.52 |
| F a | 0.2194 | 0.9600 | 0.0583 | 0.0317 | 0.0696 | 0.2498 | 0.1170 | 9.24 |
| F a | 0.2390 | 0.2658 | 0.7049 | 0.0223 | 0.0284 | 0.0466 | 0.0324 | 2.56 |
| F a | 0.7270 | 0.6499 | 0.2426 | 0.0188 | 0.0430 | 0.0481 | 0.0366 | 2.89 |
| F a | 0.6132 | 0.2856 | 0.7496 | 0.0186 | 0.0431 | 0.0479 | 0.0365 | 2.88 |
| F a | 0.8330 | 0.6950 | 0.6346 | 0.0313 | 0.0473 | 0.1071 | 0.0619 | 4.89 |
| F a | 0.5397 | 0.2849 | 0.1298 | 0.0318 | 0.0476 | 0.1073 | 0.0622 | 4.91 |
| F a | 0.3509 | 0.4822 | 0.3677 | 0.0270 | 0.0586 | 0.0821 | 0.0559 | 4.41 |
| F a | 0.9979 | 0.4785 | 0.8539 | 0.0271 | 0.0590 | 0.0831 | 0.0564 | 4.45 |
| F a | 0.1024 | 0.6741 | 0.2147 | 0.0223 | 0.0281 | 0.0463 | 0.0322 | 2.55 |
| F a | 0.2177 | 0.3194 | 0.1338 | 0.0215 | 0.0399 | 0.0784 | 0.0466 | 3.68 |
| F a | 0.8599 | 0.0944 | 0.1351 | 0.0331 | 0.1049 | 0.1210 | 0.0863 | 6.82 |
| F a | 0.2641 | 0.9677 | 0.3268 | 0.0307 | 0.0754 | 0.2134 | 0.1065 | 8.41 |
| F a | 0.7663 | 0.0276 | 0.5839 | 0.0467 | 0.0646 | 0.1297 | 0.0803 | 6.34 |
| F a | 0.2996 | 0.8266 | 0.8723 | 0.0334 | 0.0904 | 0.0992 | 0.0743 | 5.87 |
| F a | 0.7014 | 0.5888 | 0.8921 | 0.0247 | 0.0524 | 0.0894 | 0.0555 | 4.38 |
| F a | 0.9206 | 0.4131 | 0.5795 | 0.0321 | 0.0370 | 0.0898 | 0.0530 | 4.18 |
| F a | 0.4069 | 0.5460 | 0.0696 | 0.0318 | 0.0370 | 0.0901 | 0.0529 | 4.18 |
| F a | 0.0323 | 0.1513 | 0.3963 | 0.0334 | 0.0903 | 0.0995 | 0.0744 | 5.88 |
| F a | 0.6480 | 0.3669 | 0.3941 | 0.0241 | 0.0524 | 0.0889 | 0.0551 | 4.35 |
| F a | 0.5907 | 0.8370 | 0.4590 | 0.0548 | 0.0606 | 0.1066 | 0.0740 | 5.84 |
| F a | 0.0688 | 0.0352 | 0.8761 | 0.0308 | 0.0752 | 0.2114 | 0.1058 | 8.35 |
| F a | 0.1473 | 0.6231 | 0.6266 | 0.0217 | 0.0400 | 0.0780 | 0.0466 | 3.68 |
| F a | 0.5222 | 0.8724 | 0.6674 | 0.0324 | 0.1048 | 0.1208 | 0.0860 | 6.79 |
| F a | 0.8758 | 0.4646 | 0.0502 | 0.0291 | 0.0341 | 0.0634 | 0.0422 | 3.33 |
| F a | 0.9699 | 0.6392 | 0.4433 | 0.0234 | 0.0496 | 0.0580 | 0.0437 | 3.45 |
| F a | 0.5889 | 0.9291 | 0.1232 | 0.0468 | 0.0650 | 0.1294 | 0.0804 | 6.35 |
| F a | 0.6928 | 0.0653 | 0.9491 | 0.0555 | 0.0604 | 0.1066 | 0.0742 | 5.85 |
| F a | 0.4918 | 0.4855 | 0.5639 | 0.0290 | 0.0338 | 0.0624 | 0.0417 | 3.30 |
| F a | 0.3941 | 0.2212 | 0.4711 | 0.0299 | 0.0437 | 0.0800 | 0.0512 | 4.04 |
| F a | 0.3675 | 0.2970 | 0.9438 | 0.0233 | 0.0504 | 0.0578 | 0.0438 | 3.46 |
| F a | 0.9601 | 0.7354 | 0.9720 | 0.0301 | 0.0437 | 0.0810 | 0.0516 | 4.07 |
| F a | 0.1728 | 0.9620 | 0.5315 | 0.0314 | 0.0698 | 0.2509 | 0.1174 | 9.27 |
| Na a | 0.4205 | 0.7306 | 0.2431 | 0.0232 | 0.0362 | 0.0623 | 0.0406 | 3.20 |
| Na a | 0.9221 | 0.2155 | 0.7329 | 0.0232 | 0.0362 | 0.0622 | 0.0405 | 3.20 |
| Sb a | 0.9331 | 0.4871 | 0.2584 | 0.0178 | 0.0211 | 0.0322 | 0.0237 | 1.87 |
| Sb a | 0.4084 | 0.4512 | 0.7643 | 0.0180 | 0.0209 | 0.0319 | 0.0236 | 1.87 |

| T (K) | Mean U of B | Mean U of F | Mean U of Na | Mean U of Sb |
| --- | --- | --- | --- | --- |
| 0 | 0.0053 | 0.0074 | 0.0060 | 0.0020 |
| 100 | 0.0165 | 0.0226 | 0.0149 | 0.0082 |
| 200 | 0.0309 | 0.0429 | 0.0275 | 0.0159 |
| 300 | 0.0455 | 0.0636 | 0.0405 | 0.0237 |
| 400 | 0.0602 | 0.0844 | 0.0537 | 0.0315 |
| 600 | 0.0896 | 0.1262 | 0.0802 | 0.0472 |
| 900 | 0.1340 | 0.1890 | 0.1201 | 0.0707 |

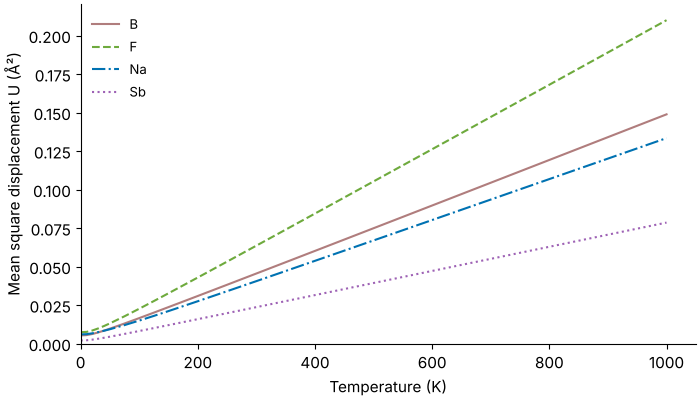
The harmonic mean square displacement along one direction in S182, averaged over directions and over each element's atoms. What remains at 0 K is zero-point motion.

#### The strongest X-ray line, worked through

For 0 1 0, d = 7.7404 Å, so 2θ = 11.42° and sin θ/λ = 0.0646 per Å. Each element's sum is over its atoms in the calculated cell of 44, and holds their phases and thermal factors.

| Element | f (electrons) | Sum, real part | Imaginary part |
| --- | --- | --- | --- |
| B | 4.56 | 0.527 | −0.085 |
| F | 8.70 | −1.462 | 0.293 |
| Na | 10.35 | 0.093 | −0.016 |
| Sb | 49.25 | −1.934 | 0.380 |

Adding f times each sum gives |F| = 106.6 electrons. The line's strength is |F|² times the number of equivalent reflections, 2, times the Lorentz and polarisation factor (1 + cos²2θ)/(sin²θ·cos θ) = 199.0. Neutrons have the same form without the factor 1 + cos²2θ.

#### Lines

From 2θ = 3.1° to 70°, 379 distinct reflections reach 1% of the strongest for X-rays or for neutrons. These are the 150 strongest. Reflections that overlap are listed apart.

| h k l | d (Å) | 2θ (°) | Equivalents | X-ray F (electrons) | X-ray strength (strongest = 100) | Neutron F (fm) | Neutron strength (strongest = 100) |
| --- | --- | --- | --- | --- | --- | --- | --- |
| 0 1 0 | 7.7404 | 11.42 | 2 | 106.6 | 100.0 | 16.2 | 27.6 |
| 1 0 −1 | 6.0484 | 14.63 | 2 | 59.7 | 19.0 | 11.0 | 7.8 |
| 1 0 1 | 5.9427 | 14.90 | 2 | 63.2 | 20.5 | 7.5 | 3.4 |
| 0 0 2 | 5.3783 | 16.47 | 2 | 51.5 | 11.1 | 37.2 | 70.3 |
| 1 −1 0 | 5.2850 | 16.76 | 2 | 22.9 | 2.1 | 25.0 | 30.6 |
| 1 1 0 | 5.2746 | 16.80 | 2 | 22.7 | 2.1 | 16.0 | 12.5 |
| 1 1 −1 | 4.7985 | 18.48 | 2 | 75.8 | 19.0 | 12.6 | 6.5 |
| 1 −1 1 | 4.7527 | 18.65 | 2 | 75.9 | 18.6 | 7.9 | 2.5 |
| −1 1 1 | 4.7341 | 18.73 | 2 | 79.8 | 20.5 | 4.2 | 0.7 |
| 1 1 1 | 4.6756 | 18.97 | 2 | 77.7 | 18.9 | 3.7 | 0.5 |
| 0 1 −2 | 4.4752 | 19.82 | 2 | 91.6 | 23.9 | 12.3 | 5.4 |
| 0 1 2 | 4.3605 | 20.35 | 2 | 93.5 | 23.6 | 14.5 | 7.1 |
| 1 0 −2 | 4.3531 | 20.38 | 2 | 22.9 | 1.4 | 18.0 | 10.8 |
| 1 0 2 | 4.2743 | 20.76 | 2 | 23.5 | 1.4 | 20.8 | 14.0 |
| 0 2 0 | 3.8702 | 22.96 | 2 | 96.9 | 19.8 | 34.9 | 32.4 |
| 1 1 −2 | 3.8291 | 23.21 | 2 | 24.6 | 1.2 | 32.8 | 28.0 |
| 1 −1 2 | 3.7790 | 23.52 | 2 | 47.5 | 4.5 | 41.2 | 43.2 |
| −1 1 2 | 3.7603 | 23.64 | 2 | 44.1 | 3.8 | 36.8 | 34.1 |
| 1 1 2 | 3.7055 | 24.00 | 2 | 35.4 | 2.4 | 37.9 | 35.1 |
| 2 0 0 | 3.6101 | 24.64 | 2 | 91.5 | 15.2 | 8.6 | 1.7 |
| 2 0 −1 | 3.4423 | 25.86 | 2 | 23.4 | 0.9 | 23.0 | 11.2 |
| 1 −2 0 | 3.4139 | 26.08 | 2 | 74.6 | 9.0 | 57.3 | 68.4 |
| 1 2 0 | 3.4083 | 26.12 | 2 | 84.4 | 11.4 | 58.3 | 70.4 |
| 2 0 1 | 3.4030 | 26.17 | 2 | 24.6 | 1.0 | 25.3 | 13.2 |
| 0 1 −3 | 3.2883 | 27.10 | 2 | 71.6 | 7.6 | 50.3 | 49.0 |
| 1 2 −1 | 3.2808 | 27.16 | 2 | 81.4 | 9.8 | 48.1 | 44.5 |
| 2 −1 0 | 3.2742 | 27.21 | 2 | 142.8 | 30.0 | 72.2 | 100.0 |
| 2 1 0 | 3.2693 | 27.26 | 2 | 125.9 | 23.3 | 59.9 | 68.5 |
| 1 −2 1 | 3.2685 | 27.26 | 2 | 87.2 | 11.1 | 26.9 | 13.8 |
| −1 2 1 | 3.2396 | 27.51 | 2 | 86.0 | 10.6 | 22.3 | 9.3 |
| 1 0 −3 | 3.2360 | 27.54 | 2 | 102.7 | 15.1 | 39.9 | 29.9 |
| 0 1 3 | 3.2196 | 27.69 | 2 | 67.9 | 6.5 | 51.8 | 49.7 |
| 1 2 1 | 3.2183 | 27.70 | 2 | 87.0 | 10.7 | 46.8 | 40.7 |
| 1 0 3 | 3.1872 | 27.97 | 2 | 96.8 | 13.0 | 33.8 | 20.8 |
| 0 2 −2 | 3.1835 | 28.01 | 2 | 42.1 | 2.5 | 22.5 | 9.2 |
| 0 2 2 | 3.1009 | 28.77 | 2 | 28.8 | 1.1 | 31.8 | 17.5 |
| 2 0 −2 | 3.0242 | 29.51 | 2 | 70.6 | 6.2 | 3.9 | 0.2 |
| 1 1 −3 | 3.0115 | 29.64 | 2 | 94.9 | 11.0 | 32.4 | 17.1 |
| 1 −1 3 | 2.9740 | 30.02 | 2 | 95.1 | 10.8 | 32.2 | 16.5 |
| −1 1 3 | 2.9603 | 30.17 | 2 | 93.0 | 10.2 | 27.6 | 12.1 |
| 1 2 −2 | 2.9233 | 30.56 | 2 | 36.0 | 1.5 | 20.5 | 6.5 |
| 1 1 3 | 2.9210 | 30.58 | 2 | 93.5 | 10.0 | 30.8 | 14.5 |
| 1 −2 2 | 2.9026 | 30.78 | 2 | 11.0 | 0.1 | 21.3 | 6.9 |
| −1 2 2 | 2.8623 | 31.22 | 2 | 11.5 | 0.1 | 19.1 | 5.4 |
| 1 2 2 | 2.8364 | 31.52 | 2 | 39.2 | 1.6 | 24.2 | 8.5 |
| 2 1 −2 | 2.8302 | 31.59 | 2 | 46.4 | 2.3 | 31.8 | 14.7 |
| −2 1 2 | 2.8037 | 31.89 | 2 | 21.3 | 0.5 | 50.2 | 35.8 |
| 2 −1 2 | 2.7898 | 32.06 | 2 | 29.7 | 0.9 | 44.1 | 27.3 |
| 2 1 2 | 2.7584 | 32.43 | 2 | 44.6 | 2.0 | 31.2 | 13.4 |
| 0 0 4 | 2.6891 | 33.29 | 2 | 43.1 | 1.8 | 27.2 | 9.7 |
| 0 2 −3 | 2.6673 | 33.57 | 2 | 53.1 | 2.6 | 31.7 | 13.0 |
| 0 2 3 | 2.5946 | 34.54 | 2 | 41.3 | 1.5 | 30.6 | 11.5 |
| 2 2 −1 | 2.5811 | 34.73 | 2 | 21.2 | 0.4 | 22.9 | 6.4 |
| 0 3 0 | 2.5801 | 34.74 | 2 | 34.1 | 1.0 | 31.7 | 12.2 |
| 2 −2 1 | 2.5692 | 34.89 | 2 | 49.1 | 2.1 | 29.8 | 10.7 |
| 2 0 −3 | 2.5686 | 34.90 | 2 | 25.7 | 0.6 | 28.7 | 9.9 |
| −2 2 1 | 2.5632 | 34.98 | 2 | 36.9 | 1.2 | 22.1 | 5.9 |
| 0 3 −1 | 2.5249 | 35.53 | 2 | 4.9 | 0.0 | 24.4 | 6.9 |
| 1 2 −3 | 2.5125 | 35.71 | 2 | 96.8 | 7.7 | 31.0 | 11.1 |
| 1 2 3 | 2.4301 | 36.96 | 2 | 120.4 | 11.0 | 49.2 | 26.3 |
| 1 3 0 | 2.4281 | 36.99 | 2 | 13.1 | 0.1 | 32.2 | 11.2 |
| −2 1 3 | 2.4245 | 37.05 | 2 | 28.0 | 0.6 | 24.3 | 6.4 |
| 2 −1 3 | 2.4111 | 37.26 | 2 | 30.9 | 0.7 | 31.0 | 10.3 |
| 2 2 −2 | 2.3992 | 37.45 | 2 | 75.8 | 4.2 | 34.5 | 12.6 |
| −1 1 4 | 2.3919 | 37.57 | 2 | 20.9 | 0.3 | 31.6 | 10.5 |
| 1 3 −1 | 2.3852 | 37.68 | 2 | 72.9 | 3.9 | 33.2 | 11.5 |
| 1 −3 1 | 2.3815 | 37.74 | 2 | 82.2 | 4.9 | 35.0 | 12.8 |
| 2 −2 2 | 2.3764 | 37.83 | 2 | 88.2 | 5.6 | 30.3 | 9.5 |
| −2 2 2 | 2.3670 | 37.98 | 2 | 84.7 | 5.1 | 28.7 | 8.5 |
| 1 3 1 | 2.3522 | 38.23 | 2 | 85.5 | 5.2 | 33.2 | 11.3 |
| 2 2 2 | 2.3378 | 38.48 | 2 | 92.1 | 5.9 | 40.6 | 16.6 |
| 0 3 2 | 2.3016 | 39.11 | 2 | 65.3 | 2.9 | 24.8 | 6.0 |
| 1 3 −2 | 2.2405 | 40.22 | 2 | 87.1 | 4.8 | 47.8 | 21.2 |
| 0 2 −4 | 2.2376 | 40.27 | 2 | 86.9 | 4.7 | 57.9 | 31.1 |
| 3 1 1 | 2.2342 | 40.34 | 2 | 37.6 | 0.9 | 26.9 | 6.7 |
| 3 0 −2 | 2.2126 | 40.75 | 2 | 73.9 | 3.3 | 47.8 | 20.7 |
| 1 3 2 | 2.1866 | 41.25 | 2 | 65.7 | 2.6 | 33.1 | 9.7 |
| 3 0 2 | 2.1814 | 41.36 | 2 | 67.3 | 2.7 | 48.2 | 20.6 |
| 0 2 4 | 2.1802 | 41.38 | 2 | 76.7 | 3.5 | 53.3 | 25.1 |
| 2 2 −3 | 2.1585 | 41.82 | 2 | 22.1 | 0.3 | 28.4 | 7.0 |
| 2 0 4 | 2.1372 | 42.25 | 2 | 94.5 | 5.0 | 28.5 | 6.9 |
| 3 1 −2 | 2.1328 | 42.34 | 2 | 47.3 | 1.3 | 51.1 | 22.1 |
| 2 −2 3 | 2.1323 | 42.36 | 2 | 43.8 | 1.1 | 33.5 | 9.5 |
| 1 −2 4 | 2.1285 | 42.43 | 2 | 32.6 | 0.6 | 32.0 | 8.7 |
| −2 2 3 | 2.1222 | 42.57 | 2 | 55.1 | 1.7 | 37.9 | 12.0 |
| −3 1 2 | 2.1220 | 42.57 | 2 | 64.0 | 2.3 | 47.9 | 19.3 |
| 2 1 −4 | 2.1070 | 42.89 | 2 | 85.1 | 4.0 | 31.4 | 8.2 |
| 3 −1 2 | 2.1068 | 42.89 | 2 | 54.4 | 1.6 | 43.9 | 16.0 |
| 2 −3 0 | 2.1011 | 43.01 | 2 | 124.9 | 8.5 | 63.3 | 33.1 |
| 2 3 0 | 2.0972 | 43.10 | 2 | 104.2 | 5.9 | 49.6 | 20.3 |
| −1 2 4 | 2.0968 | 43.11 | 2 | 40.0 | 0.9 | 33.7 | 9.4 |
| 3 1 2 | 2.0925 | 43.20 | 2 | 52.5 | 1.5 | 53.4 | 23.4 |
| 0 1 −5 | 2.0877 | 43.30 | 2 | 76.6 | 3.1 | 48.3 | 19.0 |
| −2 1 4 | 2.0838 | 43.39 | 2 | 100.5 | 5.4 | 37.8 | 11.6 |
| 1 0 −5 | 2.0726 | 43.64 | 2 | 67.2 | 2.4 | 29.2 | 6.9 |
| 0 1 5 | 2.0581 | 43.96 | 2 | 41.5 | 0.9 | 31.0 | 7.6 |
| 2 1 4 | 2.0479 | 44.19 | 2 | 65.4 | 2.2 | 33.9 | 9.1 |
| 3 −2 0 | 2.0456 | 44.24 | 2 | 37.9 | 0.7 | 30.5 | 7.3 |
| 3 2 0 | 2.0420 | 44.33 | 2 | 21.8 | 0.2 | 43.8 | 15.0 |
| 1 1 −5 | 2.0152 | 44.94 | 2 | 95.4 | 4.5 | 31.0 | 7.3 |
| −3 2 1 | 2.0102 | 45.06 | 2 | 101.7 | 5.1 | 32.9 | 8.2 |
| 3 −2 1 | 2.0090 | 45.09 | 2 | 112.0 | 6.1 | 42.1 | 13.5 |
| 3 2 1 | 1.9949 | 45.43 | 2 | 91.8 | 4.0 | 32.1 | 7.7 |
| 2 3 −2 | 1.9765 | 45.88 | 2 | 76.9 | 2.8 | 34.8 | 9.0 |
| 1 1 5 | 1.9695 | 46.05 | 2 | 102.8 | 4.9 | 34.6 | 8.8 |
| 2 −3 2 | 1.9647 | 46.17 | 2 | 83.5 | 3.2 | 47.5 | 16.5 |
| 3 1 −3 | 1.9577 | 46.34 | 2 | 76.1 | 2.7 | 31.9 | 7.4 |
| −2 3 2 | 1.9495 | 46.55 | 2 | 79.0 | 2.8 | 41.8 | 12.6 |
| 3 −1 3 | 1.9269 | 47.13 | 2 | 68.8 | 2.1 | 28.0 | 5.5 |
| 0 4 −1 | 1.9138 | 47.47 | 2 | 22.8 | 0.2 | 31.8 | 7.0 |
| −3 2 2 | 1.9130 | 47.49 | 2 | 24.5 | 0.3 | 30.9 | 6.6 |
| 3 −2 2 | 1.9110 | 47.54 | 2 | 23.4 | 0.2 | 30.8 | 6.6 |
| 0 4 1 | 1.8954 | 47.96 | 2 | 31.6 | 0.4 | 30.2 | 6.2 |
| 1 −4 0 | 1.8701 | 48.65 | 2 | 16.3 | 0.1 | 31.0 | 6.4 |
| 1 2 −5 | 1.8473 | 49.29 | 2 | 83.6 | 2.8 | 37.6 | 9.2 |
| 4 0 0 | 1.8050 | 50.52 | 2 | 87.2 | 2.9 | 41.2 | 10.7 |
| 3 2 −3 | 1.7984 | 50.72 | 2 | 80.4 | 2.4 | 34.0 | 7.2 |
| 0 0 6 | 1.7928 | 50.89 | 2 | 97.1 | 3.5 | 58.3 | 21.0 |
| 1 2 5 | 1.7924 | 50.90 | 2 | 72.3 | 1.9 | 38.1 | 9.0 |
| 4 −1 0 | 1.7586 | 51.95 | 2 | 85.4 | 2.6 | 31.4 | 5.9 |
| 3 3 0 | 1.7582 | 51.97 | 2 | 58.9 | 1.2 | 36.8 | 8.1 |
| 1 4 2 | 1.7477 | 52.30 | 2 | 37.3 | 0.5 | 33.3 | 6.6 |
| 2 4 0 | 1.7041 | 53.75 | 2 | 84.0 | 2.3 | 34.6 | 6.8 |
| 2 4 −1 | 1.6919 | 54.17 | 2 | 44.0 | 0.6 | 35.4 | 7.0 |
| 1 1 6 | 1.6807 | 54.56 | 2 | 47.8 | 0.7 | 43.1 | 10.3 |
| 0 3 −5 | 1.6753 | 54.75 | 2 | 47.4 | 0.7 | 32.2 | 5.7 |
| 2 4 1 | 1.6745 | 54.78 | 2 | 56.1 | 1.0 | 42.4 | 9.9 |
| 2 −3 4 | 1.6649 | 55.12 | 2 | 56.2 | 1.0 | 34.8 | 6.6 |
| −2 2 5 | 1.6643 | 55.14 | 2 | 24.5 | 0.2 | 35.0 | 6.7 |
| 0 2 −6 | 1.6442 | 55.87 | 2 | 44.8 | 0.6 | 33.0 | 5.8 |
| 4 1 −3 | 1.5935 | 57.81 | 2 | 46.3 | 0.6 | 40.8 | 8.4 |
| 0 4 −4 | 1.5917 | 57.89 | 2 | 77.1 | 1.6 | 37.0 | 6.9 |
| 2 1 −6 | 1.5915 | 57.90 | 2 | 67.2 | 1.2 | 38.4 | 7.4 |
| −4 1 3 | 1.5867 | 58.09 | 2 | 22.7 | 0.1 | 34.0 | 5.8 |
| 4 −1 3 | 1.5713 | 58.71 | 2 | 22.1 | 0.1 | 35.4 | 6.2 |
| 4 1 3 | 1.5626 | 59.07 | 2 | 47.2 | 0.6 | 42.6 | 8.9 |
| 2 4 −3 | 1.5595 | 59.20 | 2 | 47.5 | 0.6 | 35.3 | 6.1 |
| 2 1 6 | 1.5531 | 59.47 | 2 | 66.2 | 1.1 | 34.2 | 5.7 |
| 0 5 −1 | 1.5383 | 60.10 | 2 | 55.6 | 0.8 | 39.0 | 7.2 |
| 2 4 3 | 1.5196 | 60.92 | 2 | 54.4 | 0.7 | 44.5 | 9.2 |
| 1 −5 1 | 1.5043 | 61.60 | 2 | 68.1 | 1.1 | 39.3 | 7.1 |
| −1 5 1 | 1.4947 | 62.04 | 2 | 67.8 | 1.1 | 39.6 | 7.1 |
| 0 5 2 | 1.4768 | 62.88 | 2 | 62.5 | 0.9 | 35.2 | 5.5 |
| 1 5 −2 | 1.4685 | 63.28 | 2 | 49.5 | 0.6 | 41.2 | 7.5 |
| 3 4 −2 | 1.4636 | 63.51 | 2 | 63.7 | 0.9 | 45.8 | 9.2 |
| −4 3 2 | 1.4272 | 65.33 | 2 | 73.9 | 1.2 | 44.0 | 8.1 |
| −1 4 5 | 1.3963 | 66.96 | 2 | 64.0 | 0.8 | 37.6 | 5.7 |
| 3 −3 5 | 1.3663 | 68.64 | 2 | 73.0 | 1.0 | 48.4 | 9.2 |
| −3 3 5 | 1.3597 | 69.02 | 2 | 64.3 | 0.8 | 37.2 | 5.4 |
| −5 2 1 | 1.3446 | 69.90 | 2 | 62.3 | 0.7 | 51.6 | 10.2 |

### Limits

As a test, six supercells were drawn from the harmonic phonons' own distribution of displacements, with zero-point motion. This is the rms force that the harmonic constants miss in them, as a share of the whole, at the first of 100, 300 and 600 K where it passes 40%. The test's supercell is smaller than the phonons', and has harmonic constants of its own. A large share need not shift an element's mean frequency much.

| T (K) | All atoms of S182 | B | F | Na | Sb |
| --- | --- | --- | --- | --- | --- |
| 300 | 65% | 39% | 76% | 55% | 44% |

Texture, absorption, anomalous scattering and diffuse scattering are left out. The peaks' angles have no error bar, since the learned potential's relaxed structure is too far from DFT's for their lines to be compared. Neutrons are strongly absorbed by natural B, and that absorption is left out. For these phonons DFT's structure of S182 was relaxed afresh in the learned potential, which changed it by 3.6% in volume and up to 0.84 Å in an atom's place. Only the thermal motion and expansion come from the result, which can differ from the search's structure too. With the force constants interpolated between the supercell's own wave vectors, S182 has imaginary modes down to 0.37i THz, which are left out of any sum that meets them. At q = (−4/9, −1/9, 2/9) in the conventional cell's reciprocal axes, interpolation gives 0.37i THz, and a supercell that holds that wave vector gives 0.49 THz. So that mode is an artefact of the interpolation. False softness tends to overstate the atoms' thermal motion, and makes other values that hang on the lowest modes less sure. In S182 65% of the rms force at 300 K isn't harmonic, so its values at that temperature and above are rough. No separate long-range electric term is added to the phonons, so the splitting of longitudinal from transverse optical modes is missing at Γ and rough near it.

## Local structure and the atoms' vibrations of polymorph S182

The phonons here are calculated in the learned interatomic potential that was used for the structure search.

Total scattering and X-ray absorption fine structure see distances between atoms, blurred by vibration. Neighbours tend to move together, so the blur is less than their separate motions would give. For two atoms joined by the unit vector d, the mean square relative displacement is σ² = d·U₁·d + d·U₂·d − 2⟨(d·u₁)(d·u₂)⟩, where U is an atom's own mean square displacement and the last term is summed over all the phonons with their phases.

### Polymorph S182

The phonons are the learned potential's, from a supercell of 3080 atoms and a mesh of 8×8×6 wave vectors. Distances are those of its static structure, with no thermal expansion.

#### Near contacts

Each row is a set of contacts that symmetry makes equal, in the first shell of its two elements. Two elements are listed if their shortest distance is within 1.25 times the larger of their nearest-neighbour distances. A shell ends at the widest gap in their distances that begins within 1.35 times the shortest. σ² is in Å². The last column is the share of the two atoms' separate motion at 300 K that their moving together removes.

| Pair | Length (Å) | In the primitive cell | σ² at 20 K | σ² at 100 K | σ² at 200 K | σ² at 300 K | σ² at 450 K | σ² at 600 K | Correlation |
| --- | --- | --- | --- | --- | --- | --- | --- | --- | --- |
| B–F | 1.305 | 2 | 0.0018 | 0.0018 | 0.0018 | 0.0018 | 0.0019 | 0.0020 | 98% |
| B–F | 1.306 | 2 | 0.0018 | 0.0018 | 0.0018 | 0.0018 | 0.0019 | 0.0020 | 99% |
| B–F | 1.309 | 2 | 0.0018 | 0.0018 | 0.0018 | 0.0018 | 0.0019 | 0.0020 | 97% |
| B–F | 1.313 | 2 | 0.0018 | 0.0018 | 0.0019 | 0.0019 | 0.0020 | 0.0021 | 98% |
| B–F | 1.320 | 2 | 0.0019 | 0.0019 | 0.0019 | 0.0019 | 0.0020 | 0.0021 | 98% |
| B–F | 1.322 | 2 | 0.0019 | 0.0019 | 0.0019 | 0.0019 | 0.0020 | 0.0021 | 99% |
| B–F | 1.372 | 2 | 0.0022 | 0.0023 | 0.0023 | 0.0023 | 0.0025 | 0.0028 | 96% |
| B–F | 1.375 | 2 | 0.0023 | 0.0023 | 0.0023 | 0.0024 | 0.0026 | 0.0028 | 96% |
| B–F | 1.377 | 2 | 0.0023 | 0.0023 | 0.0023 | 0.0024 | 0.0026 | 0.0029 | 96% |
| B–F | 1.377 | 2 | 0.0023 | 0.0023 | 0.0023 | 0.0023 | 0.0025 | 0.0028 | 97% |
| B–F | 1.377 | 2 | 0.0023 | 0.0023 | 0.0023 | 0.0024 | 0.0026 | 0.0029 | 97% |
| B–F | 1.385 | 2 | 0.0023 | 0.0023 | 0.0024 | 0.0024 | 0.0026 | 0.0029 | 96% |
| B–F | 1.452 | 2 | 0.0030 | 0.0031 | 0.0032 | 0.0034 | 0.0040 | 0.0047 | 95% |
| B–F | 1.470 | 2 | 0.0032 | 0.0032 | 0.0034 | 0.0037 | 0.0043 | 0.0051 | 93% |
| Na–F | 2.255 | 2 | 0.0065 | 0.0078 | 0.0114 | 0.0158 | 0.0227 | 0.0297 | 83% |
| Na–F | 2.279 | 2 | 0.0062 | 0.0078 | 0.0115 | 0.0159 | 0.0228 | 0.0300 | 65% |
| Na–F | 2.325 | 2 | 0.0071 | 0.0092 | 0.0141 | 0.0198 | 0.0286 | 0.0377 | 60% |
| Na–F | 2.336 | 2 | 0.0073 | 0.0100 | 0.0158 | 0.0223 | 0.0325 | 0.0428 | 69% |
| Na–F | 2.398 | 2 | 0.0097 | 0.0150 | 0.0255 | 0.0368 | 0.0541 | 0.0717 | 65% |
| Na–F | 2.407 | 2 | 0.0093 | 0.0146 | 0.0249 | 0.0359 | 0.0529 | 0.0700 | 69% |
| Na–F | 2.843 | 2 | 0.0160 | 0.0446 | 0.0851 | 0.1264 | 0.1886 | 0.2510 | −11% |
| Sb–F | 1.901 | 2 | 0.0017 | 0.0017 | 0.0018 | 0.0019 | 0.0024 | 0.0028 | 96% |
| Sb–F | 1.905 | 2 | 0.0017 | 0.0017 | 0.0018 | 0.0019 | 0.0023 | 0.0028 | 95% |
| Sb–F | 2.224 | 2 | 0.0037 | 0.0046 | 0.0067 | 0.0092 | 0.0132 | 0.0173 | 85% |
| Sb–F | 2.228 | 2 | 0.0036 | 0.0045 | 0.0066 | 0.0091 | 0.0130 | 0.0171 | 84% |

Where a shell is narrow, a measurement sees its thermal σ² and the static variance of its lengths added together. By kind, and split at any gap of over 0.2 Å, these are:

| Pair | Contacts in the primitive cell | Mean length (Å) | Static variance (Å²) | Thermal σ² at 20 K (Å²) | At 300 K | Range of lengths (Å) | Range of σ² at 300 K |
| --- | --- | --- | --- | --- | --- | --- | --- |
| B–F | 28 | 1.361 | 0.0026 | 0.0022 | 0.0023 | 1.305 to 1.470 | 0.0018 to 0.0037 |
| Na–F from 2.25 Å | 12 | 2.333 | 0.0031 | 0.0077 | 0.0244 | 2.255 to 2.407 | 0.0158 to 0.0368 |
| Na–F from 2.84 Å | 2 | 2.843 | 0.0000 | 0.0160 | 0.1264 | 2.843 to 2.843 | 0.1264 to 0.1264 |
| Sb–F from 1.90 Å | 4 | 1.903 | 0.0000 | 0.0017 | 0.0019 | 1.901 to 1.905 | 0.0019 to 0.0019 |
| Sb–F from 2.22 Å | 4 | 2.226 | 0.0000 | 0.0037 | 0.0092 | 2.224 to 2.228 | 0.0091 to 0.0092 |

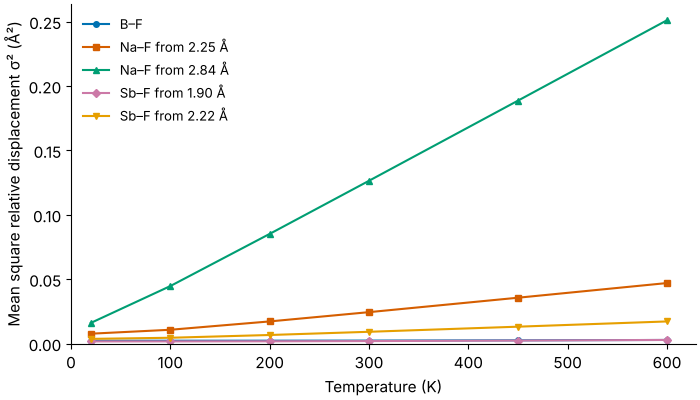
The mean σ² of each kind of near contact in S182. A stiff bond has a small value that rises slowly.

#### Pair distribution

Every pair within 13.5 Å adds a Gaussian of variance σ² at its distance. With ρᵢⱼ(r) the pairs of two elements per Å and per atom, each counted from both of its atoms, ρ the atoms per Å³ and w an element's weight, G(r) = Σ wᵢ·wⱼ·ρᵢⱼ(r)/(⟨w⟩²·r) − 4πr·ρ. Here ρ = 1/13.331. For X-rays w is taken as the atomic number, and for neutrons it is the natural element's scattering length in pymatgen's table. At 300 K, in 1/Å²:

| r (Å) | X-rays | neutrons |
| --- | --- | --- |
| 1.20 | −1.07 | −0.98 |
| 1.30 | 0.78 | 3.43 |
| 1.40 | 0.32 | 2.50 |
| 1.50 | −1.08 | −0.64 |
| 1.60 | −1.48 | −1.45 |
| 1.70 | −1.60 | −1.60 |
| 1.80 | −1.43 | −1.62 |
| 1.90 | 2.00 | −0.84 |
| 2.00 | −1.36 | −1.65 |
| 2.10 | −0.96 | −1.42 |
| 2.20 | 1.61 | 1.13 |
| 2.30 | 2.99 | 3.39 |
| 2.40 | −0.52 | −0.57 |
| 2.50 | −0.90 | −0.96 |
| 2.60 | −0.33 | −0.39 |
| 2.70 | −0.01 | −0.03 |
| 2.80 | −0.15 | −0.07 |
| 2.90 | −0.41 | −0.23 |
| 3.00 | −0.58 | −0.37 |
| 3.10 | −0.65 | −0.40 |
| 3.20 | −0.64 | −0.32 |
| 3.30 | −0.51 | −0.12 |
| 3.40 | −0.28 | 0.11 |
| 3.50 | −0.23 | 0.18 |
| 3.60 | −0.44 | 0.07 |
| 3.70 | −0.48 | 0.00 |
| 3.80 | −0.20 | 0.07 |
| 3.90 | 0.19 | 0.22 |
| 4.00 | 0.44 | 0.32 |
| 4.10 | 0.61 | 0.38 |
| 4.20 | 0.84 | 0.47 |
| 4.30 | 1.03 | 0.59 |
| 4.40 | 0.97 | 0.64 |
| 4.50 | 0.77 | 0.62 |
| 4.60 | 0.65 | 0.58 |
| 4.70 | 0.62 | 0.55 |
| 4.80 | 0.55 | 0.49 |
| 4.90 | 0.31 | 0.34 |
| 5.00 | −0.04 | 0.11 |
| 5.10 | −0.36 | −0.12 |
| 5.20 | −0.55 | −0.26 |
| 5.30 | −0.64 | −0.31 |
| 5.40 | −0.72 | −0.34 |
| 5.50 | −0.85 | −0.42 |
| 5.60 | −0.98 | −0.57 |
| 5.70 | −1.08 | −0.70 |
| 5.80 | −1.09 | −0.77 |
| 5.90 | −1.02 | −0.75 |
| 6.00 | −0.88 | −0.66 |
| 6.10 | −0.61 | −0.51 |
| 6.20 | −0.23 | −0.33 |
| 6.30 | 0.18 | −0.15 |
| 6.40 | 0.44 | 0.02 |
| 6.50 | 0.50 | 0.14 |
| 6.60 | 0.44 | 0.23 |
| 6.70 | 0.39 | 0.30 |
| 6.80 | 0.45 | 0.36 |
| 6.90 | 0.67 | 0.42 |
| 7.00 | 0.92 | 0.48 |
| 7.10 | 1.03 | 0.53 |
| 7.20 | 0.88 | 0.54 |
| 7.30 | 0.56 | 0.51 |
| 7.40 | 0.28 | 0.45 |
| 7.50 | 0.15 | 0.39 |
| 7.60 | 0.16 | 0.31 |
| 7.70 | 0.20 | 0.20 |
| 7.80 | 0.17 | 0.09 |
| 7.90 | 0.04 | −0.01 |
| 8.00 | −0.15 | −0.07 |

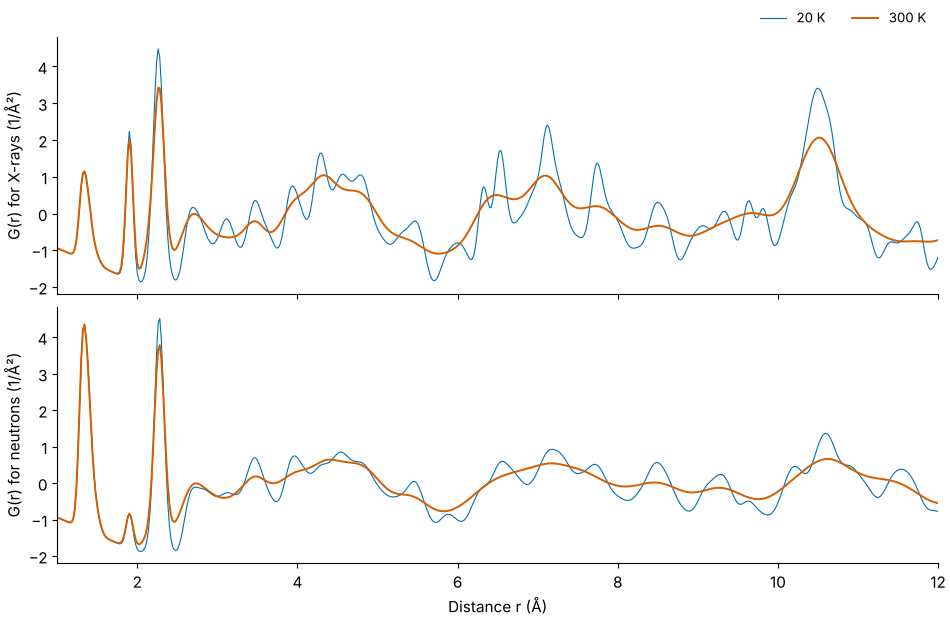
The reduced pair distribution function of S182 at 20 and 300 K, weighted for X-rays and for neutrons. The peaks' widths come from harmonic vibration alone, with no instrument's blur.

#### Kinetic energies and isotopes

An atom's kinetic energy K is half of its share of every mode's energy, and its mean force constant is its mass times its mean square angular frequency. K exceeds the classical 3kT/2 by an amount that, when hot, goes as the force constant over the mass, so among one element's sites the stiffest draws the heavy isotopes most. Modes too soft to count elsewhere are given their classical energy here. For a nominal isotope one unit heavier than the element's mean mass m, whether or not it has one, ln β = (K/kT − 3/2)/(m + 1), to first order in the mass. For the first site below at 300 K that is (90.984/25.852 − 1.5)/(10.81 + 1) = 170.99×10⁻³. Between two phases at equilibrium the difference of their 1000 ln β is the vibrational part of the fractionation, per thousand. In the heaviest elements the nucleus's size matters more.

| Element | Atoms | Nearest neighbour (Å) | K at 20 K (meV) | K at 300 K | K at 600 K | Force constant (N/m) | 1000 ln β at 300 K | At 600 K |
| --- | --- | --- | --- | --- | --- | --- | --- | --- |
| B | 2 | 1.372 | 85.655 | 90.984 | 110.222 | 622 | 170.99 | 53.50 |
| B | 2 | 1.305 | 87.229 | 95.229 | 115.161 | 754 | 184.89 | 61.58 |
| B | 2 | 1.306 | 87.354 | 95.254 | 115.192 | 755 | 184.98 | 61.64 |
| B | 2 | 1.375 | 85.824 | 91.018 | 110.166 | 620 | 171.10 | 53.40 |
| F | 2 | 1.306 | 32.271 | 53.611 | 86.610 | 303 | 28.69 | 8.76 |
| F | 2 | 1.901 | 28.704 | 47.948 | 82.513 | 154 | 17.74 | 4.79 |
| F | 2 | 1.905 | 28.363 | 47.863 | 82.465 | 152 | 17.57 | 4.75 |
| F | 2 | 1.377 | 32.787 | 51.903 | 85.075 | 241 | 25.39 | 7.27 |
| F | 2 | 1.385 | 32.426 | 51.636 | 84.889 | 234 | 24.87 | 7.09 |
| F | 2 | 1.372 | 33.118 | 51.988 | 85.139 | 243 | 25.55 | 7.33 |
| F | 2 | 1.305 | 31.780 | 53.430 | 86.503 | 299 | 28.34 | 8.65 |
| F | 2 | 1.322 | 32.302 | 53.089 | 86.144 | 284 | 27.68 | 8.31 |
| F | 2 | 1.320 | 31.862 | 53.009 | 86.122 | 284 | 27.53 | 8.28 |
| F | 2 | 1.309 | 31.916 | 53.316 | 86.395 | 295 | 28.12 | 8.55 |
| F | 2 | 1.375 | 32.511 | 51.781 | 85.004 | 239 | 25.15 | 7.20 |
| F | 2 | 1.377 | 33.591 | 52.338 | 85.329 | 249 | 26.23 | 7.52 |
| F | 2 | 1.313 | 31.582 | 53.060 | 86.212 | 288 | 27.62 | 8.37 |
| F | 2 | 1.452 | 31.691 | 49.872 | 83.613 | 189 | 21.46 | 5.86 |
| F | 2 | 1.470 | 31.414 | 49.576 | 83.420 | 182 | 20.89 | 5.67 |
| F | 2 | 1.377 | 32.983 | 52.007 | 85.134 | 243 | 25.59 | 7.33 |
| Na | 2 | 2.255 | 15.460 | 41.087 | 78.732 | 43 | 3.72 | 0.95 |
| Sb | 2 | 1.901 | 14.167 | 42.094 | 79.342 | 355 | 1.04 | 0.28 |

### Limits

As a test, six supercells were drawn from the harmonic phonons' own distribution of displacements, with zero-point motion. This is the rms force that the harmonic constants miss in them, as a share of the whole, at the first of 100, 300 and 600 K where it passes 40%. The test's supercell is smaller than the phonons', and has harmonic constants of its own. A large share need not shift an element's mean frequency much.

| T (K) | All atoms of S182 | B | F | Na | Sb |
| --- | --- | --- | --- | --- | --- |
| 300 | 65% | 39% | 76% | 55% | 44% |

The motion is harmonic, so the peaks are symmetric. These values have no error bar of their own. For these phonons DFT's structure of S182 was relaxed afresh in the learned potential, which changed it by 3.6% in volume and up to 0.84 Å in an atom's place. The phonons are those of the result, which can differ from the search's structure too. With the force constants interpolated between the supercell's own wave vectors, S182 has imaginary modes down to 0.37i THz, which are left out of any sum that meets them. At q = (−4/9, −1/9, 2/9) in the conventional cell's reciprocal axes, interpolation gives 0.37i THz, and a supercell that holds that wave vector gives 0.49 THz. So that mode is an artefact of the interpolation. False softness tends to overstate the atoms' thermal motion, and makes other values that hang on the lowest modes less sure. In S182 65% of the rms force at 300 K isn't harmonic, so its values at that temperature and above are rough. No separate long-range electric term is added to the phonons, so the splitting of longitudinal from transverse optical modes is missing at Γ and rough near it. Neutrons are strongly absorbed by natural B, and that absorption is left out.
